# Simulated properties of AgB3PbF12, polymorph S14

The nominal charges in AgB3PbF12 are Ag +1, B +3, Pb +2 and F -1. A structure search gave the polymorphs and their orderings their names. “The learned potential” is the interatomic potential of that search. Our DFT code, like VASP, is a plane-wave DFT code. These logs supplement a report on the compound, whose other calculations supply the inputs that aren't derived here.

S14, an ordered state, as relaxed in r²SCAN+rVV10 with no U, in fractional coordinates:
P21; a 6.712, b 8.991, c 6.812, α 90.0, β 98.4, γ 90.0
Ag 2a 0.472 0.849 0.162
B 2a 0.720 0.172 0.235
B 2a 0.984 0.823 0.166
B 2a 0.679 0.562 0.437
Pb 2a 0.825 0.933 0.714
F 2a 0.812 0.769 0.041
F 2a 0.638 0.435 0.540
F 2a 0.930 0.868 0.346
F 2a 0.858 0.544 0.355
F 2a 0.679 0.061 0.089
F 2a 0.418 0.788 0.813
F 2a 0.699 0.112 0.420
F 2a 0.306 0.186 0.439
F 2a 0.937 0.442 0.933
F 2a 0.479 0.086 0.722
F 2a 0.084 0.725 0.761
F 2a 0.134 0.712 0.196
Ag has 7 F at 2.39–2.86 Å; B has 4 F at 1.39–1.41 Å; Pb has 9 F at 2.46–2.77 Å.
By those neighbours, no two Ag share an anion; no two B share an anion; no two Pb share an anion. All the bonds between cations and anions together form a three-dimensional network.

A calculation below may use another cell or other axes, or relax the structure again.

## Charges and bonding of AgB3PbF12 in polymorph S14

It is one ordered structure, in space group P21.

Bader's analysis divides space at the surfaces across which the electron density has no gradient, so that each nucleus has a basin. The basins were found in the density of all electrons, rebuilt from the projector-augmented waves, with the weights of Yu and Trinkle in critic2. The smooth valence density was then added up in them, since a grid can't resolve the cusps at the nuclei.

The cell has 34 atoms, and these vectors in Å, which fix the axes x, y and z and all fractional coordinates: a₁ = (6.7118, -0.0090, 0.0012); a₂ = (-0.9847, 6.7405, 0.0011); a₃ = (-0.0018, -0.0040, 8.9910). The density is that of r²SCAN+rVV10 in VASP at 600 eV, on a 4×4×3 mesh of k-points, and is tabulated on a grid of 96×100×144 points.

```
       N       E                     dE             d eps       ncg     rms          rms(c)
DAV:   1    -0.355909863040E+03   -0.35591E+03   -0.67051E+00 11248   0.197E+01    0.179E+00
DAV:   2    -0.355903825279E+03    0.60378E-02   -0.52832E-01 13296   0.542E+00    0.106E+00
DAV:   3    -0.355900477363E+03    0.33479E-02   -0.12339E-01 12800   0.193E+00    0.450E-01
DAV:   4    -0.355898942262E+03    0.15351E-02   -0.89934E-03 13272   0.755E-01    0.271E-01
DAV:   5    -0.355898622790E+03    0.31947E-03   -0.58119E-03 12592   0.526E-01    0.597E-02
DAV:   6    -0.355898596632E+03    0.26158E-04   -0.30856E-04 14232   0.155E-01    0.327E-02
DAV:   7    -0.355898609968E+03   -0.13336E-04   -0.12747E-04 12808   0.786E-02    0.122E-02
DAV:   8    -0.355898615829E+03   -0.58609E-05   -0.70339E-06  5928   0.354E-02
   1 F= -.35589862E+03 E0= -.35589862E+03  d E =-.612768-144
```

This is critic2's table, with the atoms in order of atomic number. Volumes are in bohr³, each of 0.14818 Å³. The last column has the valence electrons in each basin, and the columns cp, ncp and mult, which label the sites, aren't used. Nor are Pop and Lap, the sums of the whole density and its Laplacian, which the cusps spoil.

```
* Integrated atomic properties
# Integrable properties 1 to 4
# Id   cp   ncp   Name  Z   mult     Volume            Pop             Lap          electrons
  1    1    1      B    5   --   6.93139957E+00  2.48360236E+00  1.09416984E-01  4.92028755E-01
  2    2    2      B    5   --   6.87456702E+00  2.48408363E+00  5.85705544E-02  4.94941868E-01
  3    3    3      B    5   --   6.93067131E+00  2.48758370E+00  7.51143757E-02  4.91769279E-01
  4    4    1      B    5   --   6.93419032E+00  2.48961956E+00  6.58596284E-02  4.92243441E-01
  5    5    2      B    5   --   6.87452910E+00  2.48244888E+00  1.06179765E-01  4.94955109E-01
  6    6    3      B    5   --   6.92971461E+00  2.48656071E+00  1.17356308E-01  4.91761301E-01
  7    7    4      F    9   --   9.36449238E+01  9.80562292E+00  8.47781563E-02  7.83619296E+00
  8    8    5      F    9   --   8.99138721E+01  9.78651962E+00 -2.07063035E-01  7.84298892E+00
  9    9    6      F    9   --   9.12959744E+01  9.83246710E+00  1.72986960E-01  7.85245535E+00
  10   10   7      F    9   --   9.15815045E+01  9.78364541E+00  6.18214592E-03  7.84118670E+00
  11   11   4      F    9   --   9.36009361E+01  9.88637714E+00 -2.81143184E-02  7.83612587E+00
  12   12   7      F    9   --   9.15765997E+01  9.84609614E+00 -5.69408037E-02  7.84108054E+00
  13   13   8      F    9   --   8.70305037E+01  9.82611252E+00  9.48946998E-02  7.84347819E+00
  14   14   8      F    9   --   8.70149614E+01  9.84575747E+00 -5.58313474E-02  7.84348337E+00
  15   15   9      F    9   --   8.97452708E+01  9.76249170E+00 -9.99048345E-02  7.83820702E+00
  16   16   10     F    9   --   8.80339878E+01  9.85292111E+00 -1.28369451E-01  7.84790842E+00
  17   17   11     F    9   --   9.44370506E+01  9.82221274E+00  1.41006522E-01  7.84999145E+00
  18   18   12     F    9   --   9.78132965E+01  9.80186681E+00  2.41437350E-02  7.84226922E+00
  19   19   6      F    9   --   9.12746431E+01  9.89536850E+00  4.28624983E-01  7.85238371E+00
  20   20   13     F    9   --   8.47308355E+01  9.78553290E+00  1.63850374E-01  7.83245812E+00
  21   21   14     F    9   --   9.24758843E+01  9.79471405E+00  3.19627793E-03  7.84315396E+00
  22   22   14     F    9   --   9.24942286E+01  9.85655507E+00 -9.02312721E-03  7.84325965E+00
  23   23   13     F    9   --   8.47576925E+01  9.84563874E+00  4.84485917E-02  7.83238852E+00
  24   24   12     F    9   --   9.77453647E+01  9.84207019E+00 -8.01794774E-02  7.84225021E+00
  25   25   15     F    9   --   8.37182239E+01  9.86280395E+00 -3.92760030E-01  7.84158519E+00
  26   26   11     F    9   --   9.44734934E+01  9.83293618E+00  8.55751594E-02  7.85003816E+00
  27   27   15     F    9   --   8.37083169E+01  9.76728917E+00  2.99309211E-01  7.84165121E+00
  28   28   5      F    9   --   8.99443843E+01  9.84042497E+00 -1.22587499E-01  7.84308109E+00
  29   29   10     F    9   --   8.80598067E+01  9.95212347E+00 -1.40317922E-01  7.84790720E+00
  30   30   9      F    9   --   8.97103768E+01  9.87617157E+00 -6.41303225E-01  7.83821447E+00
  31   31   16     Ag   47  --   1.33826126E+02  4.42716850E+01  5.55503391E-03  1.81522526E+01
  32   32   16     Ag   47  --   1.33798671E+02  4.78423274E+01  3.53277243E-01  1.81522721E+01
  33   33   17     Pb   82  --   1.33277744E+02  7.33276714E+01 -9.32975399E-02  1.42570987E+01
  34   34   17     Pb   82  --   1.33264249E+02  8.12539300E+01 -3.88634098E-01  1.42569384E+01
------------------------------------------------------------------------------------------------
  Sum                            2.74442399E+03  4.97613232E+02 -8.82005580E-12  2.56000001E+02
```

critic2 took 4.5 s, reading the grids included, with 16 threads (Intel(R) Xeon(R) Processor @ 2.80GHz).

The basins hold 256.000 of the cell's 256 valence electrons, and fill 406.68 of its 406.68 Å³. An atom's charge is the valence count that the calculation gives it, less the electrons N in its basin. Its radius is that of a sphere of the basin's volume.

| Site | Atoms | Fractional position | Valence | N | Charge (e) | Volume (Å³) | Radius (Å) |
| --- | --- | --- | --- | --- | --- | --- | --- |
| Ag | 2 | 0.933 0.195 0.151 | 19 | 18.152 | +0.848 | 19.83 | 1.68 |
| B1 | 2 | 0.180 0.268 0.828 | 3 | 0.492 | +2.508 | 1.03 | 0.63 |
| B2 | 2 | 0.444 0.199 0.177 | 3 | 0.495 | +2.505 | 1.02 | 0.62 |
| B3 | 2 | 0.139 0.469 0.438 | 3 | 0.492 | +2.508 | 1.03 | 0.63 |
| Pb | 2 | 0.285 0.746 0.067 | 16 | 14.257 | +1.743 | 19.75 | 1.68 |
| F1 | 2 | 0.273 0.074 0.231 | 7 | 7.836 | -0.836 | 13.87 | 1.49 |
| F2 | 2 | 0.098 0.572 0.565 | 7 | 7.843 | -0.843 | 13.33 | 1.47 |
| F3 | 2 | 0.390 0.378 0.132 | 7 | 7.852 | -0.852 | 13.53 | 1.48 |
| F4 | 2 | 0.318 0.388 0.456 | 7 | 7.841 | -0.841 | 13.57 | 1.48 |
| F5 | 2 | 0.139 0.121 0.939 | 7 | 7.843 | -0.843 | 12.90 | 1.45 |
| F6 | 2 | 0.878 0.846 0.212 | 7 | 7.838 | -0.838 | 13.30 | 1.47 |
| F7 | 2 | 0.159 0.453 0.888 | 7 | 7.848 | -0.848 | 13.05 | 1.46 |
| F8 | 2 | 0.766 0.472 0.814 | 7 | 7.850 | -0.850 | 14.00 | 1.50 |
| F9 | 2 | 0.397 0.966 0.558 | 7 | 7.842 | -0.842 | 14.49 | 1.51 |
| F10 | 2 | 0.940 0.754 0.914 | 7 | 7.832 | -0.832 | 12.56 | 1.44 |
| F11 | 2 | 0.544 0.794 0.275 | 7 | 7.843 | -0.843 | 13.70 | 1.48 |
| F12 | 2 | 0.594 0.228 0.288 | 7 | 7.842 | -0.842 | 12.40 | 1.44 |

For an error bar the charges were found again in r²SCAN with lighter settings: 500 eV, a 2×2×1 mesh, a grid of 80×90×108 points and no rVV10.

```
* Integrated atomic properties
# Integrable properties 1 to 4
# Id   cp   ncp   Name  Z   mult     Volume            Pop             Lap          electrons
  1    1    1      B    5   --   7.01012497E+00  2.48017109E+00  2.90605181E-03  5.00325234E-01
  2    2    2      B    5   --   6.98635631E+00  2.49562817E+00 -2.59486382E-02  5.04177504E-01
  3    3    3      B    5   --   6.99703619E+00  2.49796516E+00 -5.03228831E-02  4.99767396E-01
  4    4    1      B    5   --   7.00986552E+00  2.48322821E+00  1.44133820E-01  5.00118014E-01
  5    5    2      B    5   --   6.98775863E+00  2.54307192E+00 -1.43715524E-01  5.04341703E-01
  6    6    3      B    5   --   6.99697359E+00  2.47759365E+00 -8.44280010E-02  4.99863605E-01
  7    7    4      F    9   --   9.35694211E+01  9.93470830E+00 -1.23925612E-01  7.83432760E+00
  8    8    5      F    9   --   8.97607539E+01  9.86788952E+00  1.89146754E-01  7.84017834E+00
  9    9    6      F    9   --   9.18986187E+01  9.89473566E+00 -1.27297668E+00  7.85364557E+00
  10   10   7      F    9   --   9.14449259E+01  9.77758378E+00  3.78834309E-01  7.84023797E+00
  11   11   4      F    9   --   9.35675299E+01  9.99326474E+00 -5.07663210E-01  7.83435508E+00
  12   12   7      F    9   --   9.14384527E+01  9.93971033E+00  1.84422787E-01  7.84012952E+00
  13   13   8      F    9   --   8.66614779E+01  9.81744410E+00 -2.12014366E-01  7.84027892E+00
  14   14   8      F    9   --   8.66379308E+01  9.70814656E+00  1.90842897E-02  7.84034755E+00
  15   15   9      F    9   --   8.97219563E+01  9.96562351E+00  2.07671024E-01  7.83516509E+00
  16   16   10     F    9   --   8.84998516E+01  9.93958508E+00 -7.15929422E-02  7.84949976E+00
  17   17   11     F    9   --   9.41831281E+01  9.80191462E+00 -2.41725299E-01  7.84661341E+00
  18   18   12     F    9   --   9.76189725E+01  9.86578922E+00 -2.15563542E-01  7.83801752E+00
  19   19   6      F    9   --   9.18907189E+01  9.73191233E+00 -8.10507805E-01  7.85364216E+00
  20   20   13     F    9   --   8.49242705E+01  9.87207675E+00  2.18860911E-02  7.83266392E+00
  21   21   14     F    9   --   9.23485126E+01  9.69517258E+00 -1.01182222E-01  7.84068808E+00
  22   22   14     F    9   --   9.23615669E+01  9.77919018E+00  7.96678059E-02  7.84047378E+00
  23   23   13     F    9   --   8.49657941E+01  9.73715748E+00 -1.94717655E-01  7.83257066E+00
  24   24   12     F    9   --   9.75547990E+01  9.95772492E+00 -1.29557892E-01  7.83803473E+00
  25   25   15     F    9   --   8.31649772E+01  9.74679565E+00 -1.29878877E+00  7.83614196E+00
  26   26   11     F    9   --   9.42566267E+01  9.80215785E+00 -2.53789715E-01  7.84670065E+00
  27   27   15     F    9   --   8.31502989E+01  9.95610254E+00 -1.52846253E+00  7.83609688E+00
  28   28   5      F    9   --   8.97897010E+01  9.87819261E+00  3.17147314E-01  7.84008291E+00
  29   29   10     F    9   --   8.85179638E+01  1.02219605E+01  6.12551110E-03  7.84943503E+00
  30   30   9      F    9   --   8.96804307E+01  9.78355702E+00  2.58205437E-03  7.83502826E+00
  31   31   16     Ag   47  --   1.33931955E+02  4.36776463E+01  5.56679473E-01  1.81518903E+01
  32   32   16     Ag   47  --   1.33898685E+02  4.47357655E+01  1.09549627E+00  1.81519193E+01
  33   33   17     Pb   82  --   1.33507372E+02  8.27758125E+01  2.33677212E+00  1.42566977E+01
  34   34   17     Pb   82  --   1.33489187E+02  8.02930774E+01  1.72432762E+00  1.42565428E+01
------------------------------------------------------------------------------------------------
  Sum                            2.74442399E+03  5.03128356E+02 -8.78763728E-12  2.55999999E+02
```

critic2 took 1.8 s, reading the grids included, with 16 threads (Intel(R) Xeon(R) Processor).

Then they were found with those settings in the hybrid HSE06.

```
       N       E                     dE             d eps       ncg     rms          rms(c)
DAV:   1    -0.222969621913E+03   -0.22297E+03   -0.65713E+00  1710   0.182E+01    0.218E+00
DAV:   2    -0.222933394362E+03    0.36228E-01   -0.23816E-01  1905   0.297E+00    0.163E+00
DAV:   3    -0.222884084043E+03    0.49310E-01   -0.59321E-02  1800   0.189E+00    0.105E+00
DAV:   4    -0.222865736091E+03    0.18348E-01   -0.25446E-02  1590   0.116E+00    0.672E-01
DAV:   5    -0.222859143365E+03    0.65927E-02   -0.95244E-03  1590   0.669E-01    0.435E-01
DAV:   6    -0.222856622189E+03    0.25212E-02   -0.29086E-03  1095   0.387E-01    0.292E-01
DAV:   7    -0.222855618240E+03    0.10039E-02   -0.14676E-03   900   0.253E-01    0.199E-01
DAV:   8    -0.222855224574E+03    0.39367E-03   -0.76284E-04   855   0.196E-01    0.139E-01
DAV:   9    -0.222855067625E+03    0.15695E-03   -0.43000E-04   780   0.158E-01    0.990E-02
DAV:  10    -0.222855006937E+03    0.60689E-04   -0.29488E-04   780   0.131E-01    0.707E-02
DAV:  11    -0.222854989070E+03    0.17867E-04   -0.22238E-04   780   0.107E-01    0.500E-02
DAV:  12    -0.222854988809E+03    0.26090E-06   -0.16088E-04   780   0.936E-02    0.387E-02
DAV:  13    -0.222854991627E+03   -0.28184E-05   -0.11059E-04   780   0.838E-02    0.274E-02
DAV:  14    -0.222854995633E+03   -0.40061E-05   -0.72130E-05   780   0.631E-02
   1 F= -.22285500E+03 E0= -.22285500E+03  d E =-.312377E-40
```

```
* Integrated atomic properties
# Integrable properties 1 to 4
# Id   cp   ncp   Name  Z   mult     Volume            Pop             Lap          electrons
  1    1    1      B    5   --   7.21064165E+00  2.49803311E+00  5.62737321E-03  5.18035502E-01
  2    2    2      B    5   --   7.18074484E+00  2.51340864E+00 -2.72374069E-02  5.21805867E-01
  3    3    3      B    5   --   7.19389015E+00  2.51576668E+00 -5.37746149E-02  5.17409882E-01
  4    4    1      B    5   --   7.21073362E+00  2.50111697E+00  1.45703026E-01  5.17854775E-01
  5    5    2      B    5   --   7.18278038E+00  2.56090916E+00 -1.38667352E-01  5.22011466E-01
  6    6    3      B    5   --   7.19412718E+00  2.49540935E+00 -8.96699698E-02  5.17528571E-01
  7    7    4      F    9   --   9.39102553E+01  9.93576548E+00 -1.31567724E-01  7.83537931E+00
  8    8    5      F    9   --   8.98674699E+01  9.86656619E+00  2.14599029E-01  7.83891045E+00
  9    9    6      F    9   --   9.21194618E+01  9.89337474E+00 -1.51494247E+00  7.85227029E+00
  10   10   7      F    9   --   9.16077732E+01  9.77733104E+00  3.45877630E-01  7.83986126E+00
  11   11   4      F    9   --   9.39099383E+01  9.99430969E+00 -5.10254771E-01  7.83541667E+00
  12   12   7      F    9   --   9.16018587E+01  9.93937450E+00  9.85163693E-02  7.83973646E+00
  13   13   8      F    9   --   8.68025040E+01  9.81729826E+00 -2.00641487E-01  7.84017846E+00
  14   14   8      F    9   --   8.67799511E+01  9.70805371E+00  3.89699723E-02  7.84025610E+00
  15   15   9      F    9   --   8.98233484E+01  9.96505022E+00  2.08833140E-01  7.83467712E+00
  16   16   10     F    9   --   8.86670592E+01  9.93911263E+00 -7.87596391E-02  7.84901834E+00
  17   17   11     F    9   --   9.44468790E+01  9.80175180E+00 -2.49405714E-01  7.84641493E+00
  18   18   12     F    9   --   9.79915433E+01  9.86658952E+00 -1.69755873E-01  7.83878889E+00
  19   19   6      F    9   --   9.21118542E+01  9.73059529E+00 -9.68161940E-01  7.85224014E+00
  20   20   13     F    9   --   8.51129005E+01  9.87305133E+00  2.69524462E-02  7.83362320E+00
  21   21   14     F    9   --   9.25037824E+01  9.69457267E+00 -9.72299811E-02  7.83992657E+00
  22   22   14     F    9   --   9.25164617E+01  9.77858449E+00  7.62702435E-02  7.83973449E+00
  23   23   13     F    9   --   8.51555236E+01  9.73818651E+00 -1.84556627E-01  7.83353669E+00
  24   24   12     F    9   --   9.79238553E+01  9.95847729E+00 -1.56403618E-01  7.83880612E+00
  25   25   15     F    9   --   8.32923406E+01  9.74719403E+00 -1.16582899E+00  7.83640487E+00
  26   26   11     F    9   --   9.45203119E+01  9.80198878E+00 -2.64764630E-01  7.84649751E+00
  27   27   15     F    9   --   8.32780634E+01  9.95641464E+00 -1.23555531E+00  7.83635107E+00
  28   28   5      F    9   --   8.98963589E+01  9.87686590E+00  3.46104009E-01  7.83882393E+00
  29   29   10     F    9   --   8.86840252E+01  1.02213869E+01 -7.99148834E-03  7.84896287E+00
  30   30   9      F    9   --   8.97823630E+01  9.78307558E+00  6.71126486E-03  7.83456902E+00
  31   31   16     Ag   47  --   1.32830756E+02  4.36600160E+01  5.53896832E-01  1.81350959E+01
  32   32   16     Ag   47  --   1.32795438E+02  4.47182804E+01  9.82870116E-01  1.81350981E+01
  33   33   17     Pb   82  --   1.31670461E+02  8.27411776E+01  2.41672940E+00  1.42224871E+01
  34   34   17     Pb   82  --   1.31648538E+02  8.02585778E+01  1.77750875E+00  1.42222870E+01
------------------------------------------------------------------------------------------------
  Sum                            2.74442399E+03  5.03127667E+02 -8.50675086E-12  2.55999999E+02
```

The error bar is the root of the sum of the squares of the two changes in each element's mean. It covers the settings and the choice between these two functionals, and not the choice of how to divide space.

| Element | First run (e) | Lighter settings (e) | HSE06 (e) | ± |
| --- | --- | --- | --- | --- |
| Ag | +0.848 | +0.848 | +0.865 | 0.017 |
| B | +2.507 | +2.499 | +2.481 | 0.020 |
| Pb | +1.743 | +1.743 | +1.778 | 0.034 |
| F | -0.843 | -0.841 | -0.840 | 0.002 |

Hirshfeld's rule divides space otherwise. It shares the density at each point among the atoms in proportion to their free, neutral densities, and usually gives smaller charges. Here it was applied to the smooth valence density of the first run.

```
* Integrated atomic properties
# Integrable properties 1 to 4
# Id   cp   ncp   Name  Z   mult     Volume            Pop             Lap          electrons
  1    1    1      B    5   --   7.70522242E+01  4.72755992E+00  7.11336160E+00  2.75854370E+00
  2    2    2      B    5   --   7.24123081E+01  4.73271612E+00  7.09401528E+00  2.76562760E+00
  3    3    3      B    5   --   7.67154058E+01  4.72891887E+00  7.12685901E+00  2.75570466E+00
  4    4    1      B    5   --   7.70614638E+01  4.73338626E+00  7.10830087E+00  2.75856759E+00
  5    5    2      B    5   --   7.24098596E+01  4.73109335E+00  7.09310592E+00  2.76565358E+00
  6    6    3      B    5   --   7.67087842E+01  4.72793338E+00  7.12866972E+00  2.75574488E+00
  7    7    4      F    9   --   6.69335104E+01  9.12843131E+00 -2.33535876E+00  7.15346487E+00
  8    8    5      F    9   --   6.31063729E+01  9.09960630E+00 -2.32214242E+00  7.15015389E+00
  9    9    6      F    9   --   6.39432792E+01  9.14475001E+00 -2.34764728E+00  7.15849053E+00
  10   10   7      F    9   --   6.32641446E+01  9.09326549E+00 -2.43574679E+00  7.14447338E+00
  11   11   4      F    9   --   6.69053563E+01  9.20918593E+00 -2.34011354E+00  7.15339766E+00
  12   12   7      F    9   --   6.32590420E+01  9.15579912E+00 -2.43969077E+00  7.14445187E+00
  13   13   8      F    9   --   6.05901080E+01  9.14371837E+00 -2.35025630E+00  7.15566035E+00
  14   14   8      F    9   --   6.05819474E+01  9.16333729E+00 -2.34963995E+00  7.15563646E+00
  15   15   9      F    9   --   6.31263130E+01  9.08429405E+00 -2.31217775E+00  7.15440827E+00
  16   16   10     F    9   --   6.18240616E+01  9.16475787E+00 -2.39021710E+00  7.15358567E+00
  17   17   11     F    9   --   6.51200411E+01  9.13294481E+00 -2.38330438E+00  7.15444809E+00
  18   18   12     F    9   --   6.93312194E+01  9.12233790E+00 -2.29817294E+00  7.15707412E+00
  19   19   6      F    9   --   6.39427604E+01  9.20779066E+00 -2.34978007E+00  7.15856027E+00
  20   20   13     F    9   --   6.06070737E+01  9.10755343E+00 -2.37153340E+00  7.14891065E+00
  21   21   14     F    9   --   6.47282750E+01  9.10923225E+00 -2.38540820E+00  7.15143586E+00
  22   22   14     F    9   --   6.47391670E+01  9.17097311E+00 -2.38878030E+00  7.15143462E+00
  23   23   13     F    9   --   6.06290276E+01  9.16775606E+00 -2.37723694E+00  7.14894168E+00
  24   24   12     F    9   --   6.93044244E+01  9.16245678E+00 -2.30114200E+00  7.15696919E+00
  25   25   15     F    9   --   5.93168332E+01  9.17161361E+00 -2.42898828E+00  7.14457974E+00
  26   26   11     F    9   --   6.51478725E+01  9.14367900E+00 -2.38238528E+00  7.15451180E+00
  27   27   15     F    9   --   5.93110057E+01  9.07603135E+00 -2.42309549E+00  7.14457561E+00
  28   28   5      F    9   --   6.31247768E+01  9.15341597E+00 -2.32561654E+00  7.15014386E+00
  29   29   10     F    9   --   6.18425526E+01  9.26405799E+00 -2.39670939E+00  7.15368272E+00
  30   30   9      F    9   --   6.31016843E+01  9.19791612E+00 -2.32080834E+00  7.15436303E+00
  31   31   16     Ag   47  --   1.72823552E+02  4.47341058E+01  2.15677588E+00  1.86141944E+01
  32   32   16     Ag   47  --   1.72802812E+02  4.83046466E+01  2.15558923E+00  1.86141115E+01
  33   33   17     Pb   82  --   2.11333986E+02  7.43459017E+01  4.88896717E+00  1.52793801E+01
  34   34   17     Pb   82  --   2.11322749E+02  8.22720653E+01  4.89030750E+00  1.52791190E+01
------------------------------------------------------------------------------------------------
  Sum                            2.74442399E+03  4.97613232E+02 -2.21098695E-10  2.56000001E+02
```

critic2 took 9.3 s, reading the grids included, with 16 threads (Intel(R) Xeon(R) Processor @ 2.80GHz).

| Element | Valence | Mean N | Hirshfeld charge (e) | Bader charge (e) |
| --- | --- | --- | --- | --- |
| Ag | 19 | 18.614 | +0.386 | +0.848 |
| B | 3 | 2.760 | +0.240 | +2.507 |
| Pb | 16 | 15.279 | +0.721 | +1.743 |
| F | 7 | 7.152 | -0.152 | -0.843 |

The nominal charges are oxidation states that were assumed with the composition, and not calculated, so they need not be this structure's. Against them the mean Bader charges are Ag +0.85 for +1 (85%), B +2.51 for +3 (84%), Pb +1.74 for +2 (87%) and F -0.84 for -1 (84%).

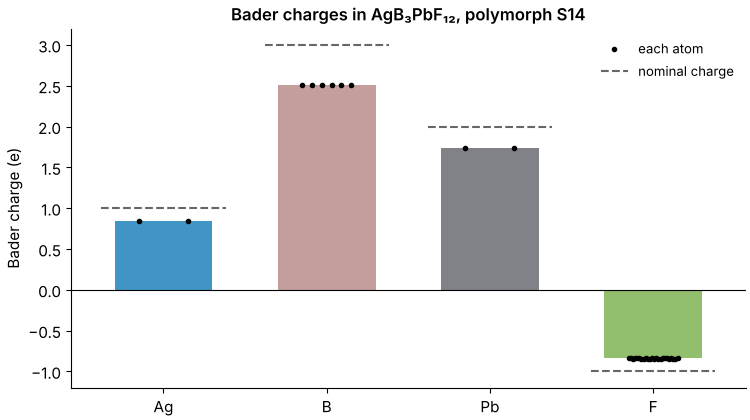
The Bader charge of each atom (dots) and each element's mean (bars), with the assumed nominal charges (dashed).

Neighbours are pairs with no third atom in the sphere that they span, and within 1.2 times either atom's nearest distance, with each distance scaled by the two covalent radii. A contact with under a fifth of the density of the densest one between the same elements is left out, as is one whose line dips twice. Along each pair's straight line the density of all electrons was interpolated, and its least value found. That lies close to the bond critical point of an unbent bond. It is low where closed shells touch, and higher where electrons are shared. Its place divides the distance into two radii.

| Pair | Distance (Å) | In the cell | Least density (e/Å³) | First radius (Å) | Second radius (Å) |
| --- | --- | --- | --- | --- | --- |
| B2–F3 | 1.387 | 2 | 1.190 | 0.46 | 0.93 |
| B3–F2 | 1.392 | 2 | 1.175 | 0.46 | 0.93 |
| B1–F7 | 1.397 | 2 | 1.151 | 0.46 | 0.94 |
| B3–F8 | 1.397 | 2 | 1.150 | 0.46 | 0.94 |
| B1–F11 | 1.399 | 2 | 1.141 | 0.46 | 0.94 |
| B1–F6 | 1.403 | 2 | 1.140 | 0.46 | 0.94 |
| B3–F4 | 1.404 | 2 | 1.117 | 0.46 | 0.94 |
| B2–F9 | 1.409 | 2 | 1.129 | 0.46 | 0.94 |
| B1–F5 | 1.410 | 2 | 1.115 | 0.47 | 0.94 |
| B2–F12 | 1.411 | 2 | 1.106 | 0.47 | 0.95 |
| B3–F10 | 1.413 | 2 | 1.108 | 0.47 | 0.95 |
| B2–F1 | 1.414 | 2 | 1.110 | 0.47 | 0.95 |
| Ag–F2 | 2.388 | 2 | 0.246 | 1.27 | 1.12 |
| Ag–F6 | 2.414 | 1 | 0.243 | 1.28 | 1.13 |
| Ag–F6 | 2.415 | 1 | 0.243 | 1.28 | 1.14 |
| Ag–F5 | 2.449 | 1 | 0.223 | 1.30 | 1.15 |
| Ag–F5 | 2.450 | 1 | 0.223 | 1.30 | 1.15 |
| Ag–F10 | 2.498 | 1 | 0.198 | 1.32 | 1.17 |
| Ag–F10 | 2.500 | 1 | 0.197 | 1.33 | 1.17 |
| Ag–F12 | 2.626 | 2 | 0.150 | 1.39 | 1.23 |
| Ag–F1 | 2.636 | 1 | 0.145 | 1.40 | 1.24 |
| Ag–F1 | 2.637 | 1 | 0.145 | 1.40 | 1.24 |
| Ag–F9 | 2.853 | 1 | 0.092 | 1.51 | 1.34 |
| Ag–F9 | 2.855 | 1 | 0.091 | 1.51 | 1.34 |
| Pb–F4 | 2.461 | 1 | 0.250 | 1.33 | 1.13 |
| Pb–F4 | 2.462 | 1 | 0.249 | 1.33 | 1.13 |
| Pb–F11 | 2.542 | 2 | 0.211 | 1.37 | 1.17 |
| Pb–F8 | 2.553 | 1 | 0.205 | 1.38 | 1.17 |
| Pb–F8 | 2.554 | 1 | 0.205 | 1.38 | 1.17 |
| Pb–F12 | 2.586 | 1 | 0.194 | 1.40 | 1.19 |
| Pb–F12 | 2.587 | 1 | 0.194 | 1.40 | 1.19 |
| Pb–F7 | 2.608 | 2 | 0.183 | 1.41 | 1.20 |
| Pb–F1 | 2.685 | 1 | 0.167 | 1.45 | 1.24 |
| Pb–F9 | 2.687 | 1 | 0.165 | 1.45 | 1.24 |
| Pb–F1 | 2.688 | 1 | 0.166 | 1.45 | 1.24 |
| Pb–F9 | 2.690 | 1 | 0.163 | 1.45 | 1.24 |
| Pb–F10 | 2.701 | 1 | 0.159 | 1.46 | 1.24 |
| Pb–F10 | 2.703 | 1 | 0.158 | 1.46 | 1.24 |
| Pb–F3 | 2.764 | 1 | 0.122 | 1.49 | 1.27 |
| Pb–F3 | 2.765 | 1 | 0.121 | 1.49 | 1.27 |

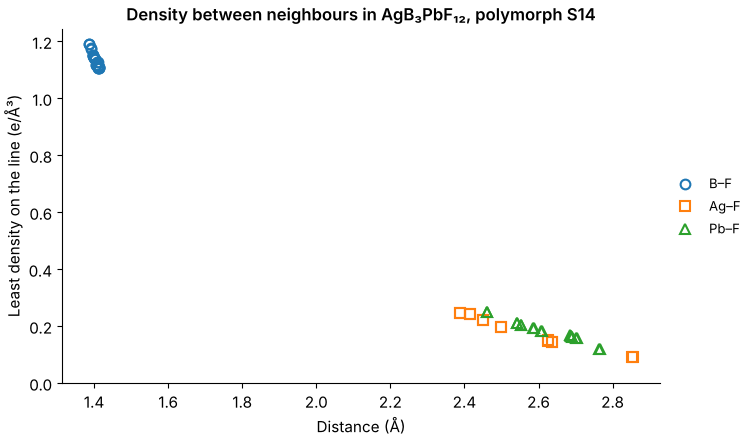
The least electron density on the straight line between each pair of neighbours, against their distance.

This is the density in e/Å³ along the densest contact of each pair of elements, against the share of the way from the first atom to the second.

| Share | B–F, 1.39 Å | Ag–F, 2.39 Å | Pb–F, 2.46 Å |
| --- | --- | --- | --- |
| 0.15 | 11.3 | 19.8 | 33.1 |
| 0.20 | 3.88 | 12.6 | 14.6 |
| 0.25 | 1.77 | 6.58 | 6.73 |
| 0.30 | 1.24 | 3.11 | 3.05 |
| 0.35 | 1.21 | 1.47 | 1.45 |
| 0.40 | 1.34 | 0.726 | 0.743 |
| 0.45 | 1.59 | 0.395 | 0.422 |
| 0.50 | 1.95 | 0.266 | 0.282 |
| 0.55 | 2.45 | 0.251 | 0.251 |
| 0.60 | 3.16 | 0.332 | 0.313 |
| 0.65 | 4.18 | 0.549 | 0.5 |
| 0.70 | 5.6 | 1.03 | 0.922 |
| 0.75 | 7.47 | 2 | 1.8 |
| 0.80 | 9.72 | 3.9 | 3.56 |
| 0.85 | 13.8 | 7.28 | 6.8 |

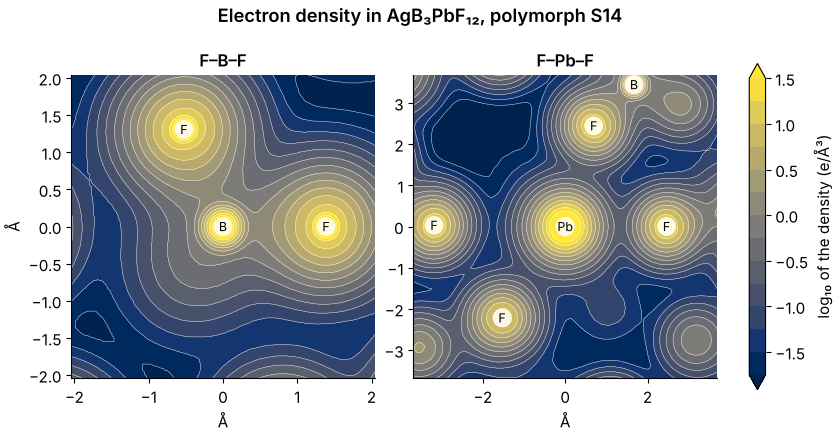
The density of all electrons in planes through F–B–F and F–Pb–F, with contours a quarter of a decade apart. Atoms within 0.35 Å of a plane are labelled.

The electron localisation function, ELF, is near 1 where electrons pair, 0.5 in a uniform gas, and near 0 between closed shells. It was found from the smooth valence orbitals on a grid of 40×42×54 points, so it is only qualitative near a nucleus, and means nothing inside the cores. These are its values along the same lines.

| Share | B–F | Ag–F | Pb–F |
| --- | --- | --- | --- |
| 0.25 | 0.33 | 0.62 | 0.14 |
| 0.30 | 0.54 | 0.55 | 0.23 |
| 0.35 | 0.72 | 0.42 | 0.34 |
| 0.40 | 0.81 | 0.26 | 0.37 |
| 0.45 | 0.84 | 0.12 | 0.26 |
| 0.50 | 0.85 | 0.06 | 0.11 |
| 0.55 | 0.85 | 0.06 | 0.07 |
| 0.60 | 0.83 | 0.19 | 0.18 |
| 0.65 | 0.81 | 0.52 | 0.47 |
| 0.70 | 0.76 | 0.77 | 0.72 |
| 0.75 | 0.69 | 0.83 | 0.81 |

| Pair | Mean ELF where the density is least |
| --- | --- |
| B–F | 0.64 |
| Ag–F | 0.04 |
| Pb–F | 0.06 |

Only the outer shell of B counts in this ELF, which raises it beside that element even where a bond is ionic. A high value there doesn't show covalent bonding.

Its maxima above 0.6 that lie over 0.45 Å from every nucleus mark bonding pairs, lone pairs, or the closed outer shell of an anion or a cation. One this close to a heavy atom can lie inside its core. In a void with almost no density the function is unreliable. Those over 0.5 Å beyond the nearest atom's covalent radius aren't listed. This is the highest beside each site.

| Nearest site | ELF | Fractional position | Distance (Å) | Next nearest | Its distance (Å) |
| --- | --- | --- | --- | --- | --- |
| F10 | 0.86 | 0.000 0.238 0.426 | 0.54 | B3 | 1.71 |
| F2 | 0.86 | 0.775 0.500 0.111 | 0.53 | B3 | 1.69 |
| F9 | 0.86 | 0.500 0.119 0.000 | 0.57 | B2 | 1.74 |
| F7 | 0.86 | 0.125 0.500 0.852 | 0.53 | B1 | 1.69 |
| F11 | 0.86 | 0.425 0.238 0.815 | 0.56 | B1 | 1.69 |
| F6 | 0.86 | 0.875 0.786 0.167 | 0.57 | B1 | 1.72 |
| F8 | 0.86 | 0.100 0.643 0.315 | 0.53 | B3 | 1.67 |
| F1 | 0.86 | 0.650 0.000 0.796 | 0.59 | B2 | 1.74 |
| F4 | 0.86 | 0.325 0.333 0.407 | 0.58 | B3 | 1.68 |
| F5 | 0.86 | 0.200 0.119 0.981 | 0.56 | B1 | 1.73 |
| F12 | 0.86 | 0.300 0.905 0.796 | 0.53 | B2 | 1.65 |
| F3 | 0.86 | 0.475 0.619 0.648 | 0.57 | B2 | 1.70 |
| B3 | 0.85 | 0.125 0.524 0.500 | 0.68 | F2 | 0.71 |
| B2 | 0.84 | 0.425 0.286 0.148 | 0.68 | F3 | 0.72 |
| Ag | 0.63 | 0.925 0.119 0.167 | 0.53 | F6 | 1.89 |

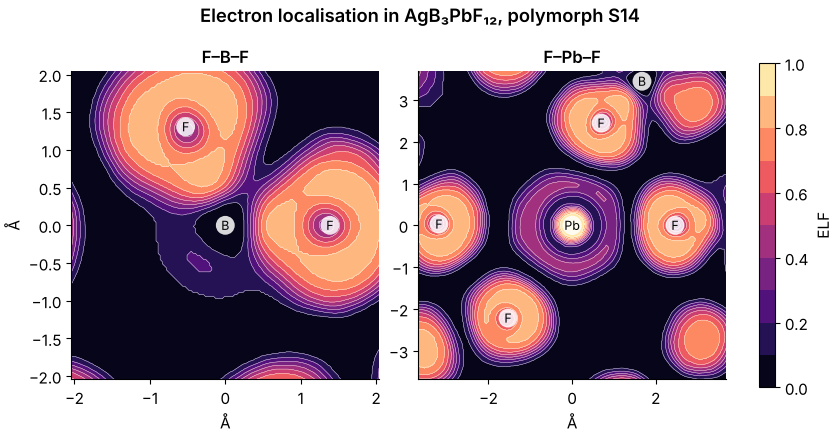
The electron localisation function of the valence electrons in planes through F–B–F and F–Pb–F. Atoms within 0.35 Å of a plane are labelled, and values inside their cores mean nothing. Any specks or ragged edges where the density is low are numerical noise.

VASP averages an electron's electrostatic energy in the smooth density over a small sphere round each nucleus. Between atoms of one element, a lower energy tends to bind the core electrons more tightly. It isn't a core level, which also feels exchange and correlation, and the true shape of the atom's own shells inside its sphere. So calculated core levels can split by more or less. These are VASP's values in eV, with the atoms in order of atomic number.

```
 average (electrostatic) potential at core
       1 -33.2879       2 -33.3830       3 -33.4257       4 -33.2869       5 -33.3831
       6 -33.4266       7-121.3395       8-121.2658       9-121.1667      10-121.4299
      11-121.3413      12-121.4302      13-121.2285      14-121.2286      15-121.1861
      16-121.2198      17-121.3017      18-121.2326      19-121.1644      20-121.4253
      21-121.2240      22-121.2247      23-121.4240      24-121.2348      25-121.4563
      26-121.3000      27-121.4558      28-121.2652      29-121.2173      30-121.1878
      31 -95.5848      32 -95.5851      33 -59.9244      34 -59.9262
```

| Site | Energy at the core (eV) | Below the element's mean (eV) | Madelung potential of the Bader charges (V) | Of the nominal charges (V) |
| --- | --- | --- | --- | --- |
| Ag | -95.585 | 0.00 | -8.81 | -10.39 |
| B1 | -33.287 | -0.08 | -31.24 | -37.20 |
| B2 | -33.383 | +0.02 | -30.98 | -36.93 |
| B3 | -33.426 | +0.06 | -31.33 | -37.35 |
| Pb | -59.925 | 0.00 | -15.27 | -17.71 |
| F1 | -121.340 | +0.05 | +13.23 | +15.82 |
| F2 | -121.266 | -0.02 | +13.70 | +16.38 |
| F3 | -121.166 | -0.12 | +14.10 | +16.77 |
| F4 | -121.430 | +0.14 | +13.78 | +16.43 |
| F5 | -121.229 | -0.06 | +13.46 | +16.05 |
| F6 | -121.187 | -0.10 | +13.23 | +15.83 |
| F7 | -121.219 | -0.07 | +13.83 | +16.46 |
| F8 | -121.301 | +0.01 | +13.68 | +16.24 |
| F9 | -121.234 | -0.06 | +13.46 | +16.06 |
| F10 | -121.425 | +0.14 | +13.04 | +15.61 |
| F11 | -121.224 | -0.07 | +13.76 | +16.40 |
| F12 | -121.456 | +0.17 | +13.44 | +16.03 |

The Madelung potentials are Ewald sums over point charges at the other nuclei. A higher one binds electrons more tightly, but it leaves out the atom's own charge and the shapes of its neighbours, so it need not follow small shifts. Their energy, E = ½ Σ qV, is -11.93 eV per atom with the Bader charges and -16.89 with the nominal ones.

## Thermal expansion and heat capacity of polymorph S14

The phonons here are calculated in the learned interatomic potential that was used for the structure search.

A harmonic crystal doesn't expand. A real one does because its frequencies change with strain, so that straining it can lower the phonons' free energy at the cost of some elastic energy. Two routes are taken. The first expands to first order about the static structure, which gives every direction. The second finds the least of the free energy over several volumes, which also gives the bulk modulus against temperature, but it keeps the static shape of the cell at each volume. Neither includes the change of frequency that the phonons' own amplitudes bring.

### Polymorph S14

The structure (P2_1, 34 atoms) was taken from DFT and relaxed again in the learned potential, since phonons need a structure at rest in the forces that are used. Its volume went from 11.961 to 12.238 Å³ per atom, a change of 2.3%, and the furthest that an atom moved within the cell was 0.149 Å. The conventional cell is then a = 6.789, b = 9.048 and c = 6.844 Å, with α = 90.0°, β = 98.3° and γ = 90.0°.

The force constants come from moving each of the 34 atoms of the primitive cell by ±0.02 Å along three axes, in a supercell of 3366 atoms whose shortest repeat is 36.1 Å. On a mesh of 8×8×6 wave vectors, which avoids Γ, the frequencies reach 36.49 THz and average 12.62 THz. As interpolated, the lowest is imaginary, at 0.10i THz, and the 0.01% of the modes that are imaginary or under 0.1 THz are left out of every sum.

The softest interpolated modes were calculated again in supercells that hold their wave vectors, which are given in the conventional cell's reciprocal axes.

| q | Atoms in the supercell | Lowest mode as interpolated (THz) | Calculated directly (THz) |
| --- | --- | --- | --- |
| (−1/17, 1/17, −1/17) | 578 | 0.11i | 0.20 |

The mesh's modes are spread as follows, per atom of the crystal. Each mode is divided among the elements by their shares of its kinetic energy.

| Frequency (THz) | All | B | F | Ag | Pb |
| --- | --- | --- | --- | --- | --- |
| 0.00 to 1.22 | 0.1209 | 0.0042 | 0.0439 | 0.0371 | 0.0357 |
| 1.22 to 2.43 | 0.3730 | 0.0131 | 0.1724 | 0.0922 | 0.0954 |
| 2.43 to 3.65 | 0.4187 | 0.0177 | 0.3400 | 0.0263 | 0.0346 |
| 3.65 to 4.87 | 0.3773 | 0.0189 | 0.3392 | 0.0113 | 0.0078 |
| 4.87 to 6.08 | 0.1218 | 0.0083 | 0.1018 | 0.0091 | 0.0026 |
| 9.73 to 10.95 | 0.1996 | 0.0002 | 0.1993 | 0.0001 | 0.0000 |
| 10.95 to 12.16 | 0.1533 | 0.0003 | 0.1529 | 0.0001 | 0.0000 |
| 14.60 to 15.81 | 0.1883 | 0.0148 | 0.1735 | 0.0000 | 0.0000 |
| 15.81 to 17.03 | 0.3411 | 0.0257 | 0.3152 | 0.0001 | 0.0001 |
| 23.11 to 24.33 | 0.1765 | 0.0004 | 0.1760 | 0.0000 | 0.0000 |
| 29.19 to 30.41 | 0.0098 | 0.0079 | 0.0019 | 0.0000 | 0.0000 |
| 30.41 to 31.63 | 0.1949 | 0.1573 | 0.0375 | 0.0000 | 0.0001 |
| 31.63 to 32.84 | 0.1486 | 0.1197 | 0.0288 | 0.0000 | 0.0000 |
| 32.84 to 34.06 | 0.1016 | 0.0817 | 0.0198 | 0.0000 | 0.0000 |
| 34.06 to 35.27 | 0.0372 | 0.0297 | 0.0075 | 0.0000 | 0.0000 |
| 35.27 to 36.49 | 0.0374 | 0.0295 | 0.0078 | 0.0000 | 0.0000 |

#### Heat capacity and entropy

With x = hν/kT, a mode adds k·x²eˣ/(eˣ − 1)² to the heat capacity, k[x/(eˣ − 1) − ln(1 − e⁻ˣ)] to the entropy, and hν/2 + kT ln(1 − e⁻ˣ) to the free energy. These are averaged over the mesh, and given per atom. The mean square frequency is 281.54 THz², which corresponds to a Debye temperature of (h/k)·√(5⟨ν²⟩/3) = 1040 K.

| T (K) | Free energy (meV) | Energy (meV) | Entropy (k) | Cv (k) | Cv (J/(g K)) |
| --- | --- | --- | --- | --- | --- |
| 0 | 78.27 | 78.27 | 0.0000 | 0.0000 | 0.0000 |
| 30 | 78.11 | 78.62 | 0.2006 | 0.3946 | 0.0969 |
| 40 | 77.87 | 79.05 | 0.3408 | 0.5861 | 0.1440 |
| 50 | 77.52 | 79.63 | 0.4898 | 0.7497 | 0.1841 |
| 75 | 76.06 | 81.58 | 0.8531 | 1.0377 | 0.2549 |
| 100 | 73.87 | 84.03 | 1.1793 | 1.2305 | 0.3022 |
| 125 | 71.01 | 86.85 | 1.4711 | 1.3863 | 0.3405 |
| 150 | 67.55 | 89.99 | 1.7362 | 1.5234 | 0.3742 |
| 200 | 59.03 | 97.08 | 2.2078 | 1.7586 | 0.4319 |
| 250 | 48.61 | 105.09 | 2.6218 | 1.9530 | 0.4797 |
| 300 | 36.50 | 113.86 | 2.9926 | 2.1149 | 0.5195 |
| 350 | 22.87 | 123.27 | 3.3290 | 2.2495 | 0.5525 |
| 400 | 7.85 | 133.21 | 3.6369 | 2.3608 | 0.5798 |
| 450 | −8.44 | 143.59 | 3.9205 | 2.4525 | 0.6024 |
| 500 | −25.90 | 154.32 | 4.1829 | 2.5280 | 0.6209 |
| 600 | −64.03 | 176.63 | 4.6545 | 2.6423 | 0.6490 |
| 700 | −105.96 | 199.76 | 5.0682 | 2.7219 | 0.6685 |
| 800 | −151.24 | 223.48 | 5.4356 | 2.7787 | 0.6825 |
| 900 | −199.53 | 247.61 | 5.7654 | 2.8202 | 0.6927 |
| 1000 | −250.52 | 272.05 | 6.0642 | 2.8514 | 0.7003 |

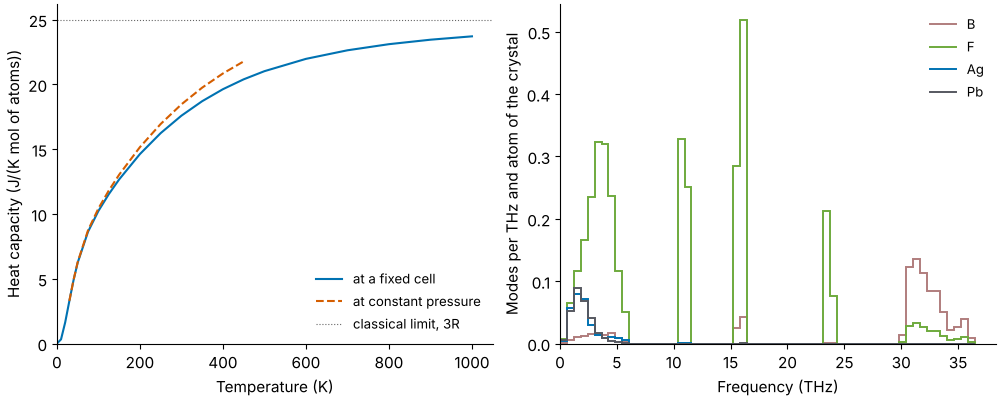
The lattice's heat capacity in S14 (left), and the density of the phonons from which it comes, divided among the elements by their shares of each mode's kinetic energy (right). The curve at constant pressure ends before the strain from warming passes 1.7% in the mean or 3% in one direction.

#### Stiffness

The cell was strained by ±0.6% in each of the six Voigt directions, with shears as engineering strains, and its atoms were relaxed each time. x, y and z are the Cartesian axes in which the conventional cell's unit vectors are a = (1.000, 0.000, 0.000), b = (0.000, 0.000, −1.000), c = (−0.144, 0.990, 0.000). Stresses are in GPa, and positive in tension.

| Strain | xx | yy | zz | yz | xz | xy | Energy (meV/atom) | Largest shift (Å) |
| --- | --- | --- | --- | --- | --- | --- | --- | --- |
| +xx | 0.221 | 0.152 | 0.116 | 0.000 | 0.000 | −0.012 | 0.051 | 0.028 |
| −xx | −0.216 | −0.168 | −0.126 | 0.000 | 0.000 | 0.014 | 0.048 | 0.033 |
| +yy | 0.153 | 0.332 | 0.144 | 0.000 | 0.000 | 0.037 | 0.081 | 0.015 |
| −yy | −0.159 | −0.353 | −0.151 | 0.000 | 0.000 | −0.039 | 0.084 | 0.015 |
| +zz | 0.115 | 0.145 | 0.306 | 0.000 | 0.000 | 0.001 | 0.071 | 0.031 |
| −zz | −0.122 | −0.149 | −0.321 | 0.000 | 0.000 | 0.000 | 0.073 | 0.031 |
| +yz | 0.001 | 0.001 | −0.001 | 0.046 | −0.024 | 0.000 | 0.014 | 0.017 |
| −yz | 0.001 | 0.001 | −0.001 | −0.046 | 0.024 | 0.000 | 0.014 | 0.017 |
| +xz | −0.001 | 0.000 | −0.001 | −0.024 | 0.057 | 0.000 | 0.017 | 0.015 |
| −xz | −0.001 | 0.000 | −0.001 | 0.024 | −0.057 | 0.000 | 0.017 | 0.015 |
| +xy | −0.013 | 0.037 | 0.000 | 0.000 | 0.000 | 0.091 | 0.024 | 0.009 |
| −xy | 0.010 | −0.039 | −0.002 | 0.000 | 0.000 | −0.091 | 0.025 | 0.009 |

Each column of the stiffness is the difference between two such stresses over 0.012. So C₁₁ = (0.221 − (−0.216))/0.012 = 36.4 GPa. Making the matrix symmetric and giving it the relaxed structure's symmetry changes no entry by more than 0.4 GPa.

| C (GPa) | xx | yy | zz | yz | xz | xy |
| --- | --- | --- | --- | --- | --- | --- |
| xx | 36.4 | 26.3 | 20.0 | 0.0 | 0.0 | −2.0 |
| yy | 26.3 | 57.1 | 24.5 | 0.0 | 0.0 | 6.3 |
| zz | 20.0 | 24.5 | 52.2 | 0.0 | 0.0 | 0.1 |
| yz | 0.0 | 0.0 | 0.0 | 7.7 | −4.1 | 0.0 |
| xz | 0.0 | 0.0 | 0.0 | −4.1 | 9.4 | 0.0 |
| xy | −2.0 | 6.3 | 0.1 | 0.0 | 0.0 | 15.1 |

Its least eigenvalue is 4.4 GPa, so it resists every strain. Its inverse is the compliance S, and one over the sum of S's upper left nine entries is the static bulk modulus under even pressure, 30.1 GPa.

#### Grüneisen parameters

The force constants were calculated again in each of the twelve strained cells. A mode with eigenvector e and angular frequency ω then has γᵢ = −⟨e|∂D/∂εᵢ|e⟩/(2ω²) = −∂ln ω/∂εᵢ, where D is the dynamical matrix, and its volume parameter is the mean of γ along x, y and z. The optical modes at Γ are these. Each tensor is given the relaxed structure's symmetry, since a supercell can have less. Modes within 0.005 THz share their mean. No separate long-range electric term is added to the phonons, so the splitting of longitudinal from transverse optical modes is missing at Γ and rough near it.

| Mode | THz | Mostly | γ xx | γ yy | γ zz | γ volume |
| --- | --- | --- | --- | --- | --- | --- |
| 4 | 0.95 | Ag 46% | −1.45 | 3.75 | 3.17 | 1.82 |
| 5 | 1.14 | F 47% | 0.37 | 1.67 | 1.51 | 1.18 |
| 6 | 1.21 | Ag 68% | 1.82 | 1.55 | 2.79 | 2.05 |
| 7 | 1.36 | Pb 44% | 1.37 | 3.56 | −0.06 | 1.62 |
| 8 | 1.52 | F 48% | −0.05 | 4.48 | 1.86 | 2.10 |
| 9 | 1.65 | Pb 48% | 0.34 | 0.53 | 0.38 | 0.42 |
| 10 | 1.73 | Ag 50% | 2.41 | 1.56 | 2.09 | 2.02 |
| 11 | 1.77 | Pb 45% | −0.12 | 1.13 | 1.03 | 0.68 |
| 12 | 1.88 | F 55% | 0.24 | 1.37 | 1.39 | 1.00 |
| 13 | 1.94 | F 70% | −0.16 | 1.94 | 2.55 | 1.44 |
| 14 | 2.11 | F 43% | 1.68 | 1.78 | 2.49 | 1.98 |
| 15 | 2.11 | Ag 44% | 2.17 | 1.94 | 2.54 | 2.22 |
| 16 | 2.18 | F 66% | 0.88 | 1.88 | 2.09 | 1.62 |
| 17 | 2.20 | F 75% | −0.71 | 1.92 | 3.73 | 1.64 |
| 18 | 2.28 | F 54% | 1.02 | 2.45 | 3.61 | 2.36 |
| 19 | 2.45 | F 62% | 0.20 | 0.18 | 2.12 | 0.83 |
| 20 | 2.75 | F 81% | 1.09 | 2.35 | 1.26 | 1.57 |
| 21 | 2.75 | F 78% | 1.09 | 2.35 | 1.26 | 1.57 |
| 22 | 2.82 | F 73% | 1.26 | 3.17 | 2.31 | 2.25 |
| 23 | 2.91 | F 85% | 0.43 | 3.81 | 2.10 | 2.11 |
| 24 | 3.02 | F 86% | 1.39 | 6.68 | 4.15 | 4.07 |
| 25 | 3.09 | F 96% | 2.49 | 2.04 | 1.96 | 2.16 |
| 26 | 3.16 | F 77% | 0.89 | 4.22 | 2.15 | 2.42 |
| 27 | 3.23 | F 96% | 2.61 | 4.32 | 2.69 | 3.21 |
| 28 | 3.29 | F 76% | 1.78 | 3.74 | 2.83 | 2.78 |
| 29 | 3.44 | F 94% | 0.06 | 1.00 | 0.98 | 0.68 |
| 30 | 3.48 | F 91% | 1.39 | 1.47 | 0.54 | 1.14 |
| 31 | 3.60 | F 94% | 2.59 | 1.82 | 1.58 | 2.00 |
| 32 | 3.64 | F 82% | 0.44 | 1.60 | 2.69 | 1.58 |
| 33 | 3.66 | F 90% | 1.30 | 1.92 | 3.61 | 2.28 |
| 34 | 3.97 | F 94% | 0.79 | 1.34 | 0.41 | 0.85 |
| 35 | 4.05 | F 93% | 1.39 | 1.95 | 1.36 | 1.57 |
| 36 | 4.10 | F 91% | 1.51 | 2.01 | 2.03 | 1.85 |
| 37 | 4.22 | F 90% | 2.31 | 1.85 | 1.65 | 1.93 |
| 38 | 4.24 | F 91% | 1.83 | 2.88 | 2.04 | 2.25 |
| 39 | 4.27 | F 90% | 2.17 | 2.61 | 1.37 | 2.05 |
| 40 | 4.40 | F 93% | 0.70 | 1.70 | 0.96 | 1.12 |
| 41 | 4.42 | F 93% | 2.46 | 2.20 | 2.56 | 2.41 |
| 42 | 4.58 | F 87% | 3.19 | 2.98 | 3.70 | 3.29 |
| 43 | 4.62 | F 88% | 2.27 | 1.80 | 2.23 | 2.10 |
| 44 | 4.82 | F 83% | 2.72 | 2.34 | 2.72 | 2.59 |
| 45 | 4.88 | F 87% | 1.02 | 1.16 | 2.68 | 1.62 |
| 46 | 4.94 | F 83% | 2.46 | 2.31 | 2.88 | 2.55 |
| 47 | 5.33 | F 85% | 1.57 | 2.85 | 2.08 | 2.17 |
| 48 | 5.37 | F 88% | 1.60 | 2.72 | 2.18 | 2.17 |
| 49 | 10.47 | F 100% | 0.23 | 0.25 | 0.19 | 0.22 |
| 50 | 10.50 | F 100% | 0.19 | 0.29 | 0.29 | 0.26 |
| 51 | 10.66 | F 100% | 0.34 | 0.24 | 0.28 | 0.29 |
| 52 | 10.74 | F 100% | 0.68 | 0.21 | 0.46 | 0.45 |
| 53 | 10.75 | F 100% | −0.20 | 0.43 | 0.26 | 0.16 |
| 54 | 10.81 | F 100% | −0.14 | 0.43 | 0.25 | 0.18 |
| 55 | 10.91 | F 100% | 0.55 | 0.38 | 0.33 | 0.42 |
| 56 | 10.92 | F 100% | 0.14 | 0.30 | 0.09 | 0.18 |
| 57 | 11.11 | F 100% | 0.35 | 0.25 | 0.48 | 0.36 |
| 58 | 11.12 | F 100% | 0.23 | 0.06 | 0.25 | 0.18 |
| 59 | 11.29 | F 100% | 0.22 | 0.44 | 0.43 | 0.36 |
| 60 | 11.33 | F 100% | 0.32 | 0.37 | 0.34 | 0.34 |
| 61 | 15.24 | F 92% | 0.03 | 0.18 | 0.03 | 0.08 |
| 62 | 15.28 | F 93% | 0.08 | 0.18 | 0.01 | 0.09 |
| 63 | 15.46 | F 92% | 0.26 | 0.17 | 0.22 | 0.22 |
| 64 | 15.53 | F 92% | 0.27 | 0.21 | 0.22 | 0.24 |
| 65 | 15.59 | F 92% | 0.02 | 0.25 | 0.00 | 0.09 |
| 66 | 15.59 | F 92% | −0.01 | 0.27 | 0.00 | 0.09 |
| 67 | 15.80 | F 92% | 0.12 | 0.11 | 0.22 | 0.15 |
| 68 | 15.90 | F 91% | 0.13 | 0.20 | 0.10 | 0.15 |
| 69 | 15.91 | F 92% | 0.00 | 0.11 | 0.13 | 0.08 |
| 70 | 15.94 | F 92% | 0.12 | 0.17 | 0.19 | 0.16 |
| 71 | 15.97 | F 93% | 0.11 | 0.21 | 0.26 | 0.19 |
| 72 | 16.04 | F 93% | 0.13 | 0.25 | 0.18 | 0.18 |
| 73 | 16.07 | F 93% | 0.16 | 0.20 | 0.30 | 0.22 |
| 74 | 16.11 | F 93% | 0.25 | 0.21 | 0.15 | 0.20 |
| 75 | 16.16 | F 92% | 0.03 | 0.10 | 0.21 | 0.11 |
| 76 | 16.18 | F 92% | 0.10 | 0.09 | 0.27 | 0.16 |
| 77 | 16.25 | F 91% | 0.21 | 0.20 | 0.13 | 0.18 |
| 78 | 16.27 | F 92% | 0.21 | 0.16 | 0.06 | 0.15 |
| 79 | 23.31 | F 100% | 0.09 | 0.19 | 0.11 | 0.13 |
| 80 | 23.32 | F 100% | 0.09 | 0.18 | 0.11 | 0.13 |
| 81 | 23.62 | F 100% | 0.15 | 0.20 | 0.15 | 0.17 |
| 82 | 23.66 | F 100% | 0.16 | 0.20 | 0.15 | 0.17 |
| 83 | 23.70 | F 100% | 0.27 | 0.24 | 0.21 | 0.24 |
| 84 | 23.83 | F 100% | 0.24 | 0.23 | 0.22 | 0.23 |
| 85 | 30.47 | B 81% | 0.53 | 0.46 | 0.43 | 0.47 |
| 86 | 30.63 | B 82% | 0.48 | 0.41 | 0.39 | 0.43 |
| 87 | 30.72 | B 80% | 0.07 | 0.31 | −0.01 | 0.12 |
| 88 | 31.17 | B 81% | 0.04 | 0.41 | −0.18 | 0.09 |
| 89 | 31.32 | B 81% | 0.08 | 0.08 | −0.08 | 0.03 |
| 90 | 31.48 | B 81% | 0.44 | 0.09 | −0.02 | 0.17 |
| 91 | 31.49 | B 81% | 0.57 | 0.21 | 0.07 | 0.28 |
| 92 | 31.78 | B 79% | 0.00 | 0.18 | 0.21 | 0.13 |
| 93 | 31.89 | B 80% | 0.05 | 0.16 | 0.13 | 0.11 |
| 94 | 32.09 | B 80% | 0.06 | 0.07 | 0.28 | 0.14 |
| 95 | 32.21 | B 81% | −0.06 | 0.12 | −0.07 | 0.00 |
| 96 | 32.43 | B 81% | 0.22 | −0.05 | 0.14 | 0.10 |
| 97 | 32.69 | B 80% | 0.04 | 0.06 | 0.17 | 0.09 |
| 98 | 33.09 | B 80% | 0.04 | 0.08 | 0.28 | 0.13 |
| 99 | 33.28 | B 80% | −0.30 | 0.02 | 0.13 | −0.05 |
| 100 | 33.50 | B 79% | −0.24 | 0.08 | 0.17 | 0.01 |
| 101 | 33.80 | B 81% | 0.09 | −0.02 | 0.33 | 0.13 |
| 102 | 35.12 | B 80% | 0.03 | 0.12 | −0.13 | 0.01 |

Over the whole mesh, with the branches numbered by frequency at each wave vector:

| Branch | Range (THz) | Mean γ | Its standard deviation | Heat capacity at 300 K (k) | Mostly |
| --- | --- | --- | --- | --- | --- |
| 1 | 0.10i to 0.99 | 1.99 | 1.74 | 0.988 | F 39% |
| 2 | 0.21 to 1.10 | 1.98 | 0.92 | 0.998 | F 35% |
| 3 | 0.47 to 1.19 | 1.93 | 0.90 | 0.998 | F 35% |
| 4 | 0.95 to 1.29 | 1.69 | 0.65 | 0.997 | F 35% |
| 5 | 1.12 to 1.43 | 2.08 | 0.74 | 0.997 | F 36% |
| 6 | 1.21 to 1.50 | 1.93 | 0.56 | 0.996 | F 35% |
| 7 | 1.34 to 1.59 | 1.69 | 0.80 | 0.995 | F 41% |
| 8 | 1.48 to 1.65 | 1.95 | 0.56 | 0.995 | F 40% |
| 9 | 1.56 to 1.79 | 1.99 | 0.51 | 0.994 | F 43% |
| 10 | 1.64 to 1.85 | 1.95 | 0.49 | 0.994 | F 43% |
| 11 | 1.76 to 1.96 | 1.78 | 0.41 | 0.993 | F 47% |
| 12 | 1.83 to 2.06 | 1.94 | 0.38 | 0.992 | F 47% |
| 13 | 1.88 to 2.20 | 2.00 | 0.47 | 0.991 | F 48% |
| 14 | 2.00 to 2.26 | 2.03 | 0.44 | 0.990 | F 53% |
| 15 | 2.08 to 2.33 | 2.00 | 0.43 | 0.990 | F 55% |
| 16 | 2.16 to 2.45 | 1.73 | 0.35 | 0.989 | F 57% |
| 17 | 2.25 to 2.55 | 1.59 | 0.28 | 0.988 | F 60% |
| 18 | 2.33 to 2.69 | 1.71 | 0.44 | 0.987 | F 59% |
| 19 | 2.48 to 2.75 | 1.95 | 0.34 | 0.986 | F 67% |
| 20 | 2.60 to 2.79 | 1.94 | 0.33 | 0.985 | F 72% |
| 21 | 2.73 to 2.87 | 2.39 | 0.46 | 0.983 | F 78% |
| 22 | 2.79 to 2.97 | 2.44 | 0.42 | 0.983 | F 80% |
| 23 | 2.94 to 3.06 | 2.63 | 0.52 | 0.981 | F 82% |
| 24 | 3.00 to 3.09 | 2.57 | 0.51 | 0.980 | F 83% |
| 25 | 3.05 to 3.18 | 2.52 | 0.65 | 0.980 | F 83% |
| 26 | 3.08 to 3.27 | 2.64 | 0.48 | 0.979 | F 87% |
| 27 | 3.21 to 3.37 | 2.14 | 0.49 | 0.977 | F 90% |
| 28 | 3.26 to 3.41 | 1.82 | 0.44 | 0.977 | F 88% |
| 29 | 3.37 to 3.51 | 1.46 | 0.30 | 0.975 | F 91% |
| 30 | 3.40 to 3.56 | 1.53 | 0.32 | 0.974 | F 91% |
| 31 | 3.52 to 3.69 | 1.59 | 0.29 | 0.973 | F 90% |
| 32 | 3.59 to 3.77 | 1.46 | 0.27 | 0.972 | F 90% |
| 33 | 3.69 to 3.88 | 1.69 | 0.29 | 0.970 | F 91% |
| 34 | 3.81 to 3.97 | 1.49 | 0.27 | 0.969 | F 91% |
| 35 | 3.89 to 4.13 | 1.55 | 0.31 | 0.967 | F 91% |
| 36 | 3.96 to 4.17 | 1.48 | 0.28 | 0.966 | F 92% |
| 37 | 4.02 to 4.25 | 1.69 | 0.26 | 0.964 | F 91% |
| 38 | 4.08 to 4.28 | 1.68 | 0.20 | 0.963 | F 92% |
| 39 | 4.13 to 4.41 | 1.78 | 0.24 | 0.962 | F 90% |
| 40 | 4.22 to 4.46 | 2.04 | 0.31 | 0.960 | F 89% |
| 41 | 4.32 to 4.54 | 2.25 | 0.24 | 0.959 | F 89% |
| 42 | 4.42 to 4.61 | 2.31 | 0.21 | 0.957 | F 89% |
| 43 | 4.57 to 4.76 | 2.18 | 0.32 | 0.955 | F 87% |
| 44 | 4.68 to 4.92 | 2.23 | 0.29 | 0.952 | F 86% |
| 45 | 4.87 to 5.20 | 2.24 | 0.19 | 0.948 | F 85% |
| 46 | 5.00 to 5.32 | 2.21 | 0.21 | 0.944 | F 85% |
| 47 | 5.32 to 5.53 | 2.21 | 0.16 | 0.939 | F 84% |
| 48 | 5.41 to 5.74 | 1.94 | 0.22 | 0.936 | F 81% |
| 49 | 10.44 to 10.49 | 0.23 | 0.01 | 0.796 | F 100% |
| 50 | 10.49 to 10.54 | 0.23 | 0.01 | 0.794 | F 100% |
| 51 | 10.61 to 10.69 | 0.30 | 0.03 | 0.789 | F 100% |
| 52 | 10.66 to 10.74 | 0.34 | 0.04 | 0.788 | F 100% |
| 53 | 10.74 to 10.78 | 0.25 | 0.06 | 0.786 | F 100% |
| 54 | 10.74 to 10.81 | 0.24 | 0.03 | 0.785 | F 100% |
| 55 | 10.89 to 11.00 | 0.38 | 0.05 | 0.779 | F 100% |
| 56 | 10.92 to 11.03 | 0.33 | 0.06 | 0.778 | F 100% |
| 57 | 11.09 to 11.14 | 0.26 | 0.04 | 0.774 | F 100% |
| 58 | 11.12 to 11.17 | 0.18 | 0.03 | 0.773 | F 100% |
| 59 | 11.25 to 11.36 | 0.34 | 0.02 | 0.767 | F 100% |
| 60 | 11.29 to 11.40 | 0.34 | 0.06 | 0.766 | F 100% |
| 61 | 15.22 to 15.27 | 0.08 | 0.01 | 0.623 | F 92% |
| 62 | 15.25 to 15.28 | 0.09 | 0.01 | 0.622 | F 93% |
| 63 | 15.43 to 15.50 | 0.19 | 0.02 | 0.615 | F 92% |
| 64 | 15.46 to 15.53 | 0.19 | 0.02 | 0.614 | F 92% |
| 65 | 15.56 to 15.64 | 0.13 | 0.02 | 0.610 | F 92% |
| 66 | 15.60 to 15.65 | 0.12 | 0.02 | 0.609 | F 92% |
| 67 | 15.79 to 15.86 | 0.13 | 0.02 | 0.602 | F 92% |
| 68 | 15.83 to 15.90 | 0.13 | 0.02 | 0.600 | F 92% |
| 69 | 15.88 to 15.96 | 0.14 | 0.02 | 0.598 | F 92% |
| 70 | 15.91 to 15.99 | 0.16 | 0.02 | 0.597 | F 92% |
| 71 | 15.98 to 16.03 | 0.17 | 0.03 | 0.595 | F 93% |
| 72 | 15.99 to 16.05 | 0.18 | 0.02 | 0.594 | F 93% |
| 73 | 16.04 to 16.09 | 0.20 | 0.02 | 0.593 | F 93% |
| 74 | 16.07 to 16.12 | 0.20 | 0.01 | 0.592 | F 93% |
| 75 | 16.11 to 16.15 | 0.18 | 0.02 | 0.591 | F 93% |
| 76 | 16.13 to 16.20 | 0.17 | 0.02 | 0.589 | F 92% |
| 77 | 16.22 to 16.34 | 0.14 | 0.01 | 0.585 | F 92% |
| 78 | 16.27 to 16.37 | 0.18 | 0.02 | 0.583 | F 92% |
| 79 | 23.30 to 23.32 | 0.13 | 0.00 | 0.351 | F 100% |
| 80 | 23.31 to 23.34 | 0.13 | 0.00 | 0.350 | F 100% |
| 81 | 23.62 to 23.67 | 0.17 | 0.01 | 0.341 | F 100% |
| 82 | 23.64 to 23.69 | 0.17 | 0.01 | 0.340 | F 100% |
| 83 | 23.69 to 23.75 | 0.24 | 0.01 | 0.339 | F 100% |
| 84 | 23.73 to 23.82 | 0.24 | 0.00 | 0.337 | F 100% |
| 85 | 30.31 to 30.55 | 0.38 | 0.03 | 0.185 | B 81% |
| 86 | 30.43 to 30.72 | 0.32 | 0.05 | 0.183 | B 81% |
| 87 | 30.70 to 31.02 | 0.18 | 0.06 | 0.177 | B 81% |
| 88 | 30.92 to 31.26 | 0.19 | 0.06 | 0.174 | B 81% |
| 89 | 31.02 to 31.47 | 0.13 | 0.07 | 0.171 | B 81% |
| 90 | 31.08 to 31.56 | 0.16 | 0.06 | 0.170 | B 81% |
| 91 | 31.31 to 31.73 | 0.15 | 0.10 | 0.166 | B 81% |
| 92 | 31.46 to 31.98 | 0.09 | 0.07 | 0.163 | B 80% |
| 93 | 31.79 to 32.25 | 0.13 | 0.06 | 0.159 | B 81% |
| 94 | 31.83 to 32.32 | 0.09 | 0.08 | 0.157 | B 81% |
| 95 | 32.11 to 32.67 | 0.07 | 0.06 | 0.151 | B 81% |
| 96 | 32.49 to 32.90 | 0.07 | 0.04 | 0.148 | B 81% |
| 97 | 32.73 to 33.22 | 0.04 | 0.05 | 0.143 | B 80% |
| 98 | 32.99 to 33.44 | 0.05 | 0.05 | 0.141 | B 81% |
| 99 | 33.36 to 33.89 | 0.00 | 0.04 | 0.136 | B 80% |
| 100 | 33.62 to 34.60 | −0.01 | 0.06 | 0.128 | B 80% |
| 101 | 33.89 to 35.56 | 0.13 | 0.07 | 0.115 | B 80% |
| 102 | 35.08 to 36.49 | 0.20 | 0.07 | 0.109 | B 79% |

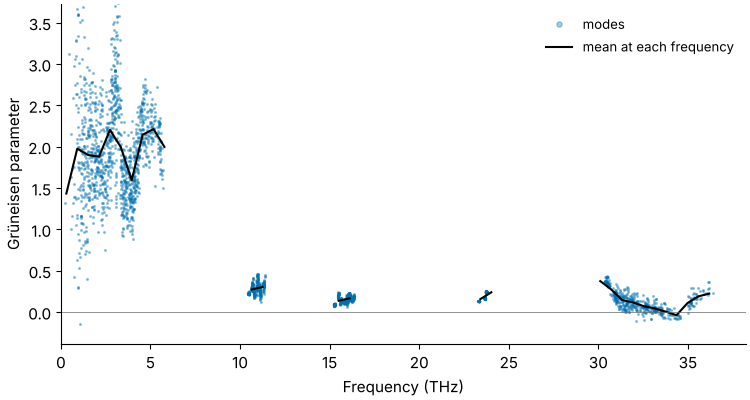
The volume Grüneisen parameters of 2,500 modes of S14 picked at random from the mesh, of which 10 lie outside the plot. A positive one softens as the crystal swells. Modes with a negative one hold 0.5% of the heat capacity at 300 K.

#### Expansion to first order

Warming at a fixed cell builds up a thermal pressure, positive in compression, whose slope with temperature is Σ c·γᵢ/V over the modes, where c is a mode's heat capacity. Letting the cell yield turns that into α = S·Σ c·γ/V. At 300 K, Cv = 2.1149 k per atom and V = 12.238 Å³ per atom, so Cv/V = 2.3861 MPa/K.

| Direction | γ, weighted by heat capacity | Thermal pressure's slope (MPa/K) | α (10⁻⁶/K) |
| --- | --- | --- | --- |
| xx | 0.981 | 2.341 | −3.52 |
| yy | 1.572 | 3.752 | 55.90 |
| zz | 1.490 | 3.556 | 43.35 |
| yz | 0.000 | 0.000 | 0.00 |
| xz | 0.000 | 0.000 | −0.04 |
| xy | −0.259 | −0.618 | −65.06 |

The first three add up to a volume coefficient of 95.7×10⁻⁶/K, and the shears are engineering strains. The tensor's principal values are −17.9, 43.3, 70.2×10⁻⁶/K. Zero-point motion alone swells the static cell by 1.14% in volume. The heat capacity at constant pressure adds T·V·α·C·α, which is 0.1052 k per atom at 300 K.

| T (K) | γ = αBV/Cv | α along a (10⁻⁶/K) | along b | along c | α volume | Volume over the static one (%) | Cp (J/(K mol of atoms)) |
| --- | --- | --- | --- | --- | --- | --- | --- |
| 30 | 1.717 | −4.09 | 13.75 | 18.44 | 25.37 | 1.171 | 3.288 |
| 40 | 1.722 | −5.25 | 19.47 | 27.32 | 37.80 | 1.203 | 4.894 |
| 50 | 1.725 | −5.89 | 24.15 | 34.77 | 48.43 | 1.246 | 6.274 |
| 75 | 1.711 | −6.12 | 31.80 | 46.86 | 66.47 | 1.392 | 8.740 |
| 100 | 1.660 | −5.77 | 35.90 | 53.18 | 76.46 | 1.572 | 10.425 |
| 125 | 1.588 | −5.37 | 38.30 | 56.79 | 82.43 | 1.771 | 11.805 |
| 150 | 1.513 | −5.01 | 39.84 | 59.05 | 86.32 | 1.983 | 13.030 |
| 200 | 1.383 | −4.40 | 41.66 | 61.65 | 91.06 | 2.427 | 15.157 |
| 250 | 1.284 | −3.92 | 42.69 | 63.07 | 93.86 | 2.890 | 16.943 |
| 300 | 1.209 | −3.52 | 43.35 | 63.94 | 95.73 | 3.364 | 18.460 |
| 350 | 1.152 | −3.20 | 43.80 | 64.53 | 97.06 | 3.846 | 19.748 |
| 400 | 1.109 | −2.93 | 44.13 | 64.94 | 98.05 | 4.334 | 20.843 |
| 450 | 1.076 | −2.72 | 44.38 | 65.24 | 98.81 | 4.826 | 21.774 |

Under 30 K the mesh is too coarse for the few modes that count. By 500 K the strain from warming has passed 1.7% in the mean or 3% in one direction, and a theory of first order gives no value.

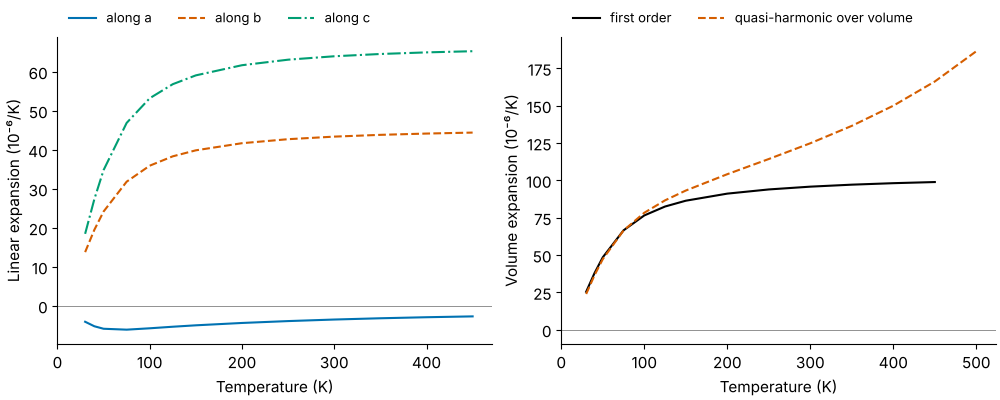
The coefficients of thermal expansion of S14, along the conventional cell's axes to first order (left) and of its volume (right). The first-order curves end before the strain from warming passes 1.7% in the mean or 3% in one direction. The quasi-harmonic curve ends where its least free energy leaves the volumes in the fit, or at 1,000 K.

#### The quasi-harmonic approximation over volume

At each of these volumes the cell's shape and the atoms were relaxed in the static potential, and the phonons were calculated again. Energies are in meV per atom, the static one being measured from the static minimum.

| Change (%) | Volume (Å³/atom) | Static energy | Static pressure (GPa) | Lowest mode (THz) | Mean (THz) | Phonons' free energy at 0 K | 300 K | 600 K | 900 K | In the fit |
| --- | --- | --- | --- | --- | --- | --- | --- | --- | --- | --- |
| −3.5 | 11.809 | 1.53 | 1.200 | 0.08i | 12.773 | 79.24 | 39.06 | −59.26 | −192.49 | yes |
| −2.0 | 11.993 | 0.48 | 0.647 | 0.02 | 12.705 | 78.82 | 38.02 | −61.19 | −195.33 | yes |
| −1.0 | 12.115 | 0.12 | 0.307 | 0.10i | 12.656 | 78.51 | 37.15 | −62.82 | −197.74 | yes |
| 0.0 | 12.238 | 0.00 | 0.000 | 0.10i | 12.616 | 78.27 | 36.49 | −64.03 | −199.53 | yes |
| 1.0 | 12.360 | 0.11 | −0.294 | 0.06i | 12.577 | 78.02 | 35.82 | −65.29 | −201.40 | yes |
| 2.0 | 12.482 | 0.44 | −0.570 | 0.09i | 12.539 | 77.79 | 35.15 | −66.54 | −203.24 | yes |
| 3.5 | 12.666 | 1.32 | −0.954 | 0.08i | 12.486 | 77.46 | 34.17 | −68.40 | −205.99 | yes |
| 5.0 | 12.849 | 2.60 | −1.267 | 0.16i | 12.429 | 77.11 | 32.86 | −70.89 | −209.70 | yes |
| 7.0 | 13.094 | 4.80 | −1.592 | 0.15i | 12.368 | 76.73 | 31.37 | −73.77 | −213.97 | yes |
| 9.5 | 13.400 | 7.98 | −1.668 | 0.26i | 12.333 | 76.51 | 30.31 | −75.82 | −217.01 | no |

Modes that are imaginary or under 0.1 THz are left out of the sums, and take their entropy with them. So the fit uses the longest run of volumes round the static one in which a real lowest mode keeps a third of its frequency, the share that is left out changes by under 0.05%, the cell relaxed, and the results lie on smooth curves.

The static energy is fitted by a third-order Birch–Murnaghan curve, which gives the calculated pressures within 0.05 GPa, and the phonons' free energy by a parabola, which misses it at 300 K by at most 0.147 meV per atom. Their sum F is least at the equilibrium volume. There B = V·∂²F/∂V², α = (∂s/∂V)/B with s the entropy, and Cp = Cv + T·V·B·α².

| T (K) | Volume (Å³/atom) | B (GPa) | α volume (10⁻⁶/K) | The same to first order | Cp (J/(K mol of atoms)) |
| --- | --- | --- | --- | --- | --- |
| 0 | 12.3685 | 29.6 | 0.0 | 0.0 | 0.000 |
| 50 | 12.3803 | 29.1 | 47.2 | 48.4 | 6.371 |
| 75 | 12.3983 | 28.5 | 66.4 | 66.5 | 8.804 |
| 100 | 12.4208 | 27.9 | 78.2 | 76.5 | 10.451 |
| 125 | 12.4465 | 27.3 | 86.6 | 82.4 | 11.800 |
| 150 | 12.4745 | 26.7 | 93.1 | 86.3 | 13.003 |
| 200 | 12.5361 | 25.4 | 104.1 | 91.1 | 15.107 |
| 250 | 12.6049 | 24.1 | 114.2 | 93.9 | 16.901 |
| 300 | 12.6804 | 22.7 | 124.8 | 95.7 | 18.460 |
| 350 | 12.7633 | 21.3 | 136.4 | 97.1 | 19.834 |
| 400 | 12.8548 | 19.8 | 149.9 | 98.1 | 21.070 |
| 450 | 12.9566 | 18.2 | 166.1 | 98.8 | 22.219 |
| 500 | 13.0710 | 16.5 | 186.4 | none | 23.345 |

By 600 K the least free energy has left the volumes in the fit, and no value is given.

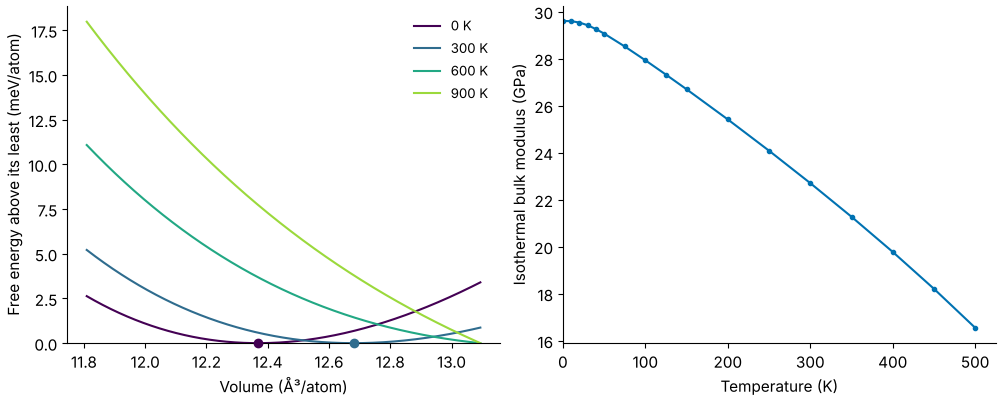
The fitted quasi-harmonic free energy of S14 against volume, each curve measured from its own lowest value, with a dot on each minimum that lies inside the range (left). The bulk modulus is the curvature at the minimum (right).

#### Error bars

The first-order calculation was repeated with a supercell of 1360 atoms, a mesh of 6×6×4 and strains of ±1.0%. Its lowest mode is 0.12 THz. At 300 K the two runs give the following.

| Run | α along a (10⁻⁶/K) | along b | along c | α volume | γ = αBV/Cv | Static B (GPa) | Cp (J/(K mol of atoms)) | Entropy (J/(K mol of atoms)) |
| --- | --- | --- | --- | --- | --- | --- | --- | --- |
| Main | −3.52 | 43.35 | 63.94 | 95.73 | 1.21 | 30.13 | 18.46 | 24.88 |
| Repeated | 7.91 | 44.56 | 55.69 | 100.42 | 1.27 | 30.29 | 18.46 | 24.91 |

The fit over volume was repeated without an outer volume.

| Fit | B (GPa) | α volume (10⁻⁶/K) |
| --- | --- | --- |
| All volumes | 22.70 | 124.77 |
| Without the smallest | 21.81 | 130.38 |
| Without the largest | 24.57 | 111.86 |

The potential was tested against r²SCAN+rVV10 in a cell of 34 atoms of S14, at rest and with every atom moved at random by about 0.06 Å along each axis, one way and then the opposite way. The part of the forces that changes sign is harmonic, and the part that keeps its sign is anharmonic.

| Part | DFT's rms force (eV/Å) | The potential's over DFT's, by least squares | Rms miss |
| --- | --- | --- | --- |
| Harmonic | 1.3244 | 1.03 | 4% |
| Anharmonic | 0.3652 | 1.04 | 5% |

Scaling each set of constants to match DFT gives a further row. The expansion goes as the cubic constants over the square of the harmonic ones, γ as their plain ratio, B as the harmonic ones, and the entropy as −1.5R times their logarithm.

| Value | Source | Arithmetic | Change |
| --- | --- | --- | --- |
| Volume expansion, first order (10⁻⁶/K) | supercell, mesh and strain | 100.42 − 95.73 | 4.69 |
| Volume expansion, first order (10⁻⁶/K) | the two theories | 124.77 − 95.73 | 29.04 |
| Volume expansion, first order (10⁻⁶/K) | the potential against DFT | 95.73 × (1.03²/1.04 − 1) | 1.92 |
| Volume expansion, quasi-harmonic over volume (10⁻⁶/K) | the two theories | 95.73 − 124.77 | −29.04 |
| Volume expansion, quasi-harmonic over volume (10⁻⁶/K) | the fit's range | 111.86 − 124.77 | −12.91 |
| Volume expansion, quasi-harmonic over volume (10⁻⁶/K) | the potential against DFT | 124.77 × (1.03²/1.04 − 1) | 2.51 |
| Grüneisen parameter, αBV/Cv | supercell, mesh and strain | 1.27 − 1.21 | 0.06 |
| Grüneisen parameter, αBV/Cv | the two theories | 29.04 × 0.0126, which is BV/Cv in 10⁶ K | 0.37 |
| Grüneisen parameter, αBV/Cv | the potential against DFT | 1.21 × (1.03/1.04 − 1) | −0.01 |
| Cp (J/(K mol of atoms)) | supercell, mesh and strain | 18.46 − 18.46 | 0.00 |
| Cp (J/(K mol of atoms)) | the expansion's bar | 2 × 29.48/131.46 × 0.88, which is Cp − Cv; 131.46 is the sum of the principal expansions without their signs | 0.39 |
| Vibrational entropy (J/(K mol of atoms)) | supercell, mesh and strain | 24.91 − 24.88 | 0.03 |
| Vibrational entropy (J/(K mol of atoms)) | the potential against DFT | 1.5R × ln 1.03 | 0.37 |
| Static bulk modulus (GPa) | supercell, mesh and strain | 30.29 − 30.13 | 0.16 |
| Static bulk modulus (GPa) | the potential against DFT | 30.13 × (1/1.03 − 1) | −0.88 |
| Bulk modulus, quasi-harmonic over volume (GPa) | the fit's range | 24.57 − 22.70 | 1.87 |
| Bulk modulus, quasi-harmonic over volume (GPa) | the potential against DFT | 22.70 × (1/1.03 − 1) | −0.66 |

A value's bar is the root of the sum of the squares of its changes, and at least one in the last place that is printed.

### The polymorph's values

| At 300 K | Value | Error bar | The bar covers |
| --- | --- | --- | --- |
| Volume expansion, first order (10⁻⁶/K) | 95.7 | ±29.5 | supercell, mesh and strain; the two theories; the potential against DFT |
| Volume expansion, quasi-harmonic over volume (10⁻⁶/K) | 124.8 | ±31.9 | the two theories; the fit's range; the potential against DFT |
| Grüneisen parameter, αBV/Cv | 1.21 | ±0.37 | supercell, mesh and strain; the two theories; the potential against DFT |
| Cp (J/(K mol of atoms)) | 18.46 | ±0.39 | supercell, mesh and strain; the expansion's bar |
| Vibrational entropy (J/(K mol of atoms)) | 24.88 | ±0.37 | supercell, mesh and strain; the potential against DFT |
| Static bulk modulus (GPa) | 30.1 | ±0.9 | supercell, mesh and strain; the potential against DFT |
| Bulk modulus, quasi-harmonic over volume (GPa) | 22.7 | ±2.0 | the fit's range; the potential against DFT |
| Cp (J/(g K)) | 0.545 | ±0.012 | supercell, mesh and strain; the expansion's bar |
| Debye temperature of the hot limit, from the mean square frequency (K) | 1040 | not calculated | nothing |

The linear expansion of S14 at 300 K, to first order and in 10⁻⁶/K, is:

| Run | Along a | Along b | Along c | Least principal value | Middle | Greatest |
| --- | --- | --- | --- | --- | --- | --- |
| Main | −3.5 | 43.3 | 63.9 | −17.9 | 43.3 | 70.2 |
| Repeated with other settings | 7.9 | 44.6 | 55.7 | −8.2 | 44.6 | 64.1 |

As a test, six supercells were drawn from the harmonic phonons' own distribution of displacements, with zero-point motion. This is the rms force that the harmonic constants miss in them, as a share of the whole, at the first of 100, 300 and 600 K where it passes 40%. The test's supercell is smaller than the phonons', and has harmonic constants of its own. A large share need not shift an element's mean frequency much.

| T (K) | All atoms of S14 | B | F | Ag | Pb |
| --- | --- | --- | --- | --- | --- |
| 300 | 39% | 27% | 46% | 53% | 43% |
| 600 | 59% | 35% | 67% | 74% | 56% |

No bar covers anharmonicity beyond the quasi-harmonic level or the functional's error. The test against DFT enters only as overall ratios of the forces in a fixed cell, and strains nothing, so the potential's error can be far over these bars, most of all in the bulk modulus. With the force constants interpolated between the supercell's own wave vectors, S14 has imaginary modes down to 0.11i THz, which are left out of any sum that meets them. At q = (−1/17, 1/17, −1/17) in the conventional cell's reciprocal axes, interpolation gives 0.11i THz, and a supercell that holds that wave vector gives 0.20 THz. So that mode is an artefact of the interpolation. In S14 59% of the rms force at 600 K isn't harmonic, so its values at that temperature and above are rough. For Ag in S14 53% of the rms force isn't harmonic at 300 K, so that element's motion is rough from there. No separate long-range electric term is added to the phonons, so the splitting of longitudinal from transverse optical modes is missing at Γ and rough near it. Values above room temperature assume that the phase survives.

The route over volume fits a parabola to the phonons' free energy and entropy. On the same volumes, other polynomials give:

| T (K) | Fit | Volume expansion (10⁻⁶/K) | Bulk modulus (GPa) |
| --- | --- | --- | --- |
| 300 | Parabola, as above | 124.8 | 22.7 |
| 300 | Cubic | 133.7 | 20.6 |
| 300 | Quartic | 141.9 | 20.0 |
| 400 | Parabola, as above | 149.9 | 19.8 |
| 400 | Cubic | 232.2 | 13.3 |
| 400 | Quartic | 187.6 | 16.6 |

So these quasi-harmonic values hang on the fit's order, which no bar covers. The higher orders also follow the noise more, so they don't replace the parabola's.



## Inelastic neutron scattering of polymorph S14

The phonons here are calculated in the learned interatomic potential that was used for the structure search.

A neutron that creates a phonon loses that phonon's energy, so the scattering at each momentum transfer Q maps the spectrum. For one mode of angular frequency ω and eigenvector e, the strength is |Σ b·exp(−Q·U·Q/2)·(Q·e)/√m|²·(n + 1)·ħ/(2ω). Σ runs over the primitive cell's N atoms, b is the natural element's coherent scattering length in pymatgen's table, U the atom's mean square displacement, m its mass and n the mode's occupation. The dynamical matrix is taken at Q with the atoms' positions in its phases, so e already holds the phase factor through which the atoms interfere. S(Q, E) is the sum of the strengths in an energy bin, averaged over the directions of Q, and divided by N and by the bin's width. Modes under 0.1 THz are left out.

### Polymorph S14

The phonons are the learned potential's, from a supercell of 3366 atoms. In each of 40 shells of Q, 0.25 1/Å thick, 100 vectors were drawn at random. The table gives S(Q, E) in thousandths of fm² per meV and atom, averaged over ranges of Q in 1/Å. Empty rows are skipped. Below the optical modes the scattering comes from few of the vectors, and is the least sure. Warming fills the low modes, but its thermal factor also weakens every one-phonon line, so the warm spectrum can lie under the cold one at high energies.

| Energy (meV) | 20 K, Q 0 to 2 | 20 K, Q 2 to 4 | 20 K, Q 4 to 6 | 20 K, Q 6 to 8 | 20 K, Q 8 to 10 | 300 K, Q 2 to 10 |
| --- | --- | --- | --- | --- | --- | --- |
| 0.0 to 2.6 | 2.8 | 22.9 | 86.3 | 83.7 | 165.9 | 328.6 |
| 2.6 to 5.2 | 7.0 | 69.6 | 189.0 | 295.9 | 450.6 | 527.5 |
| 5.2 to 7.8 | 7.6 | 65.5 | 181.1 | 278.5 | 433.0 | 347.5 |
| 7.8 to 10.5 | 6.8 | 56.3 | 156.1 | 248.8 | 377.9 | 228.3 |
| 10.5 to 13.1 | 8.3 | 64.3 | 164.4 | 266.5 | 394.8 | 201.7 |
| 13.1 to 15.7 | 6.0 | 56.6 | 135.0 | 222.0 | 323.9 | 145.5 |
| 15.7 to 18.3 | 8.3 | 53.8 | 127.7 | 213.0 | 319.0 | 128.3 |
| 18.3 to 20.9 | 6.1 | 26.1 | 67.5 | 106.2 | 162.8 | 59.2 |
| 20.9 to 23.5 | 4.0 | 16.2 | 43.3 | 68.0 | 103.8 | 36.7 |
| 23.5 to 26.2 | 0.1 | 0.2 | 0.3 | 1.2 | 1.7 | 0.5 |
| 41.9 to 44.5 | 1.7 | 10.9 | 29.7 | 50.9 | 66.2 | 14.7 |
| 44.5 to 47.1 | 3.6 | 17.2 | 48.2 | 78.2 | 101.7 | 23.6 |
| 47.1 to 49.7 | 0.0 | 0.2 | 0.3 | 0.3 | 0.5 | 0.1 |
| 62.8 to 65.4 | 1.4 | 7.1 | 36.4 | 47.9 | 73.6 | 15.7 |
| 65.4 to 68.0 | 2.8 | 12.6 | 64.4 | 84.6 | 127.9 | 28.7 |
| 94.2 to 96.8 | 0.8 | 1.6 | 7.0 | 11.2 | 14.0 | 3.5 |
| 96.8 to 99.4 | 1.6 | 3.2 | 13.3 | 22.4 | 26.1 | 6.1 |
| 122.9 to 125.6 | 0.0 | 0.3 | 0.5 | 1.1 | 1.3 | 0.4 |
| 125.6 to 128.2 | 0.5 | 6.0 | 8.1 | 20.5 | 27.4 | 7.2 |
| 128.2 to 130.8 | 0.6 | 6.8 | 9.7 | 24.2 | 29.7 | 8.2 |
| 130.8 to 133.4 | 0.4 | 5.4 | 7.8 | 19.1 | 24.4 | 6.5 |
| 133.4 to 136.0 | 0.3 | 4.0 | 5.3 | 13.6 | 17.4 | 4.7 |
| 136.0 to 138.6 | 0.3 | 4.3 | 6.2 | 14.5 | 20.0 | 5.2 |
| 138.6 to 141.3 | 0.2 | 1.7 | 2.3 | 5.8 | 7.5 | 2.0 |
| 141.3 to 143.9 | 0.1 | 0.8 | 1.2 | 2.5 | 3.7 | 0.9 |
| 143.9 to 146.5 | 0.1 | 1.8 | 2.5 | 6.2 | 7.5 | 2.1 |
| 146.5 to 149.1 | 0.1 | 1.4 | 2.1 | 4.7 | 6.7 | 1.8 |
| 149.1 to 151.7 | 0.0 | 0.1 | 0.3 | 0.4 | 0.6 | 0.2 |

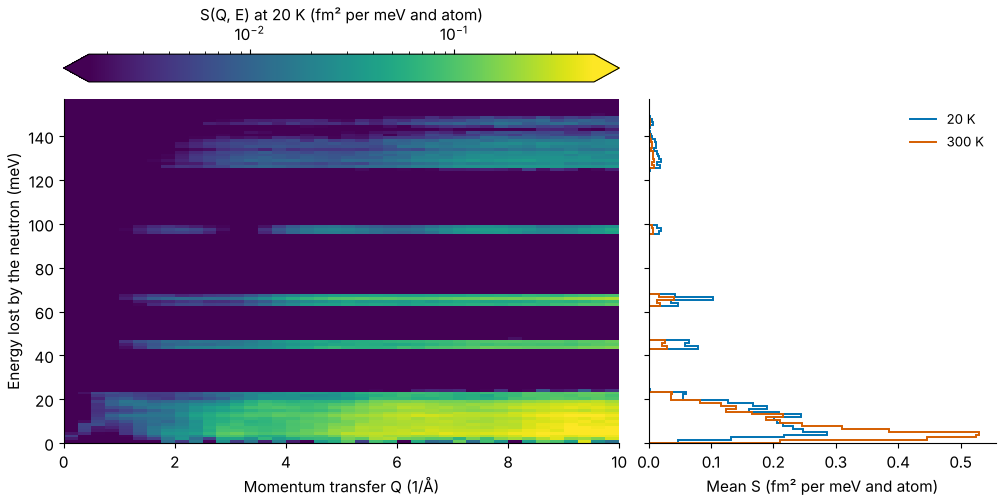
The coherent one-phonon scattering by a powder of S14 at 20 K (left, on a logarithmic scale), and its mean over Q from 2 to 10 1/Å at two temperatures (right). The speckle comes from sampling 100 vectors in each shell of Q.

These are the peaks of the mean spectrum at 20 K. A peak is a bin, 1.31 meV wide, that stands over three combined standard errors above the dip between it and any higher one. The search starts after the first bin that lies wholly above 0.1 THz, and at most the ten highest are listed.

| Energy (meV) | THz | S (fm² per meV and atom) | Standard error of S over ten batches of directions |
| --- | --- | --- | --- |
| 4.6 | 1.11 | 0.2855 | ±0.0043 |
| 12.4 | 3.00 | 0.2436 | ±0.0030 |
| 16.3 | 3.95 | 0.1890 | ±0.0024 |
| 22.9 | 5.53 | 0.0607 | ±0.0011 |
| 43.8 | 10.59 | 0.0789 | ±0.0008 |
| 46.4 | 11.23 | 0.0650 | ±0.0006 |
| 63.4 | 15.34 | 0.0470 | ±0.0005 |
| 66.1 | 15.97 | 0.1032 | ±0.0009 |
| 97.4 | 23.56 | 0.0196 | ±0.0002 |
| 128.8 | 31.15 | 0.0193 | ±0.0002 |

### Limits

As a test, six supercells were drawn from the harmonic phonons' own distribution of displacements, with zero-point motion. This is the rms force that the harmonic constants miss in them, as a share of the whole, at the first of 100, 300 and 600 K where it passes 40%. The test's supercell is smaller than the phonons', and has harmonic constants of its own. A large share need not shift an element's mean frequency much.

| T (K) | All atoms of S14 | B | F | Ag | Pb |
| --- | --- | --- | --- | --- | --- |
| 300 | 39% | 27% | 46% | 53% | 43% |
| 600 | 59% | 35% | 67% | 74% | 56% |

The bars cover the sampling alone. Incoherent scattering, absorption, scattering by several phonons and the modes' widths are left out, as is which Q and E an instrument can reach. With the force constants interpolated between the supercell's own wave vectors, S14 has imaginary modes down to 0.11i THz, which are left out of any sum that meets them. At q = (−1/17, 1/17, −1/17) in the conventional cell's reciprocal axes, interpolation gives 0.11i THz, and a supercell that holds that wave vector gives 0.20 THz. So that mode is an artefact of the interpolation. In S14 59% of the rms force at 600 K isn't harmonic, so its values at that temperature and above are rough. For Ag in S14 53% of the rms force isn't harmonic at 300 K, so that element's motion is rough from there. No separate long-range electric term is added to the phonons, so the splitting of longitudinal from transverse optical modes is missing at Γ and rough near it. Neutrons are strongly absorbed by natural B, and that absorption is left out.

## Powder patterns and thermal motion of polymorph S14

DFT here is VASP in r²SCAN+rVV10.

The phonons here are calculated in the learned interatomic potential that was used for the structure search.

A powder pattern is how a laboratory would recognise the phase. The lines' places follow from the cell by Bragg's law, λ = 2d sin θ, and their strengths from the structure factor F = Σ f·exp(−2π² g·U·g)·exp(2πi g·r), summed over the atoms. Here g is the reciprocal vector of length 1/d, r an atom's place, U its tensor of mean square displacements, and f its scattering strength. For X-rays f starts at the atomic number and falls with sin θ/λ, and for neutrons it's a fixed length, which doesn't grow with the atomic number. Both come from standard tables for neutral, natural atoms. The wavelength is set to λ = 1.5406 Å (copper Kα₁) throughout.

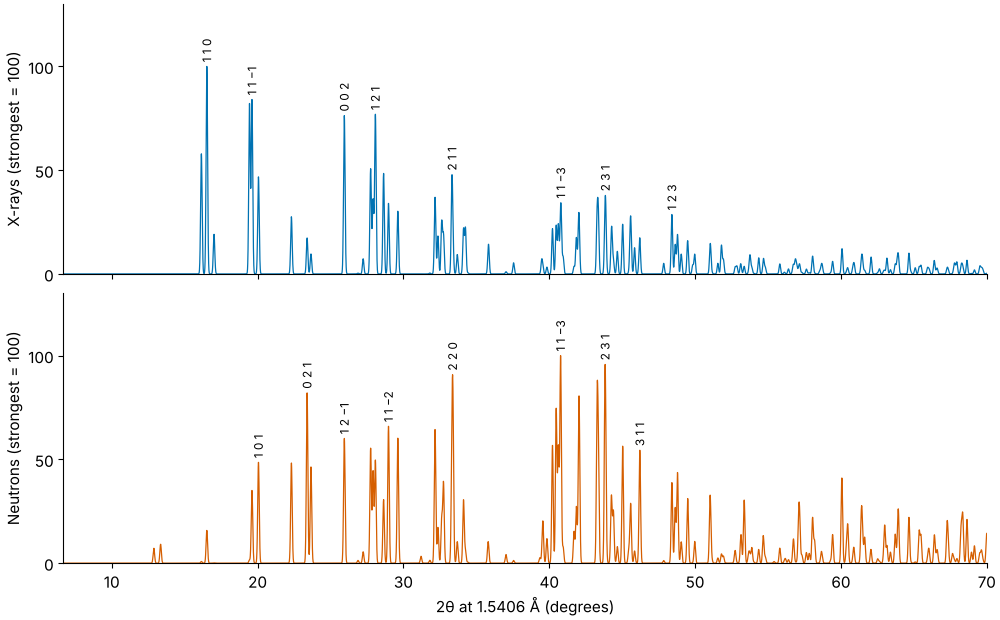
The calculated powder pattern of S14, for X-rays (top) and neutrons (bottom). Lines are given a full width of 0.12°, and some strong peaks are labelled, in the conventional cell of S14, by the reflection that adds the most at their top.

### Polymorph S14

DFT's static cell, in P2_1, has a = 6.712, b = 8.991 and c = 6.812 Å, with α = 90.0°, β = 98.4° and γ = 90.0°. The thermal strain comes from the learned potential's phonons in twelve strained cells. To first order it is the elastic compliance times Σ E·γ/V, where E is a mode's energy with its zero-point part, γ its Grüneisen tensor and V the volume. At 300 K that gives 0.05%, 1.46% and 2.09% along a, b and c. The cell then has a = 6.716, b = 9.122 and c = 6.955 Å, with α = 90.0°, β = 99.3° and γ = 90.0°, which is 3.4% larger in volume. The fractional coordinates are left as DFT's.

#### Thermal motion

An atom of mass m has U = Σ E·e·e*/(m·ω²), averaged over the mesh's wave vectors and summed over the branches, where E is a mode's energy with its zero-point part and e the atom's part of its eigenvector. These come from the learned potential's harmonic phonons, on a mesh of 8×8×6. A finite mesh misses a little of the longest waves' motion. At 300 K the distinct sites have the following, in Å², with B = 8π²U for the mean.

| Element and Wyckoff letter | x | y | z | Least U | Middle | Greatest | Mean U | B |
| --- | --- | --- | --- | --- | --- | --- | --- | --- |
| B a | 0.7198 | 0.1722 | 0.2352 | 0.0129 | 0.0158 | 0.0278 | 0.0189 | 1.49 |
| B a | 0.9839 | 0.8232 | 0.1661 | 0.0136 | 0.0166 | 0.0219 | 0.0174 | 1.37 |
| B a | 0.6785 | 0.5620 | 0.4366 | 0.0146 | 0.0203 | 0.0217 | 0.0189 | 1.49 |
| F a | 0.8124 | 0.7688 | 0.0414 | 0.0186 | 0.0276 | 0.0302 | 0.0255 | 2.01 |
| F a | 0.6376 | 0.4345 | 0.5397 | 0.0166 | 0.0363 | 0.0579 | 0.0369 | 2.92 |
| F a | 0.9296 | 0.8675 | 0.3459 | 0.0152 | 0.0297 | 0.0464 | 0.0304 | 2.40 |
| F a | 0.8577 | 0.5442 | 0.3554 | 0.0148 | 0.0324 | 0.0424 | 0.0299 | 2.36 |
| F a | 0.6791 | 0.0609 | 0.0890 | 0.0164 | 0.0271 | 0.0394 | 0.0276 | 2.18 |
| F a | 0.4179 | 0.7884 | 0.8131 | 0.0172 | 0.0316 | 0.0439 | 0.0309 | 2.44 |
| F a | 0.6990 | 0.1119 | 0.4202 | 0.0135 | 0.0260 | 0.0462 | 0.0286 | 2.26 |
| F a | 0.3061 | 0.1862 | 0.4391 | 0.0185 | 0.0272 | 0.0897 | 0.0451 | 3.56 |
| F a | 0.9366 | 0.4419 | 0.9331 | 0.0178 | 0.0277 | 0.0307 | 0.0254 | 2.01 |
| F a | 0.4794 | 0.0860 | 0.7215 | 0.0183 | 0.0260 | 0.0425 | 0.0289 | 2.28 |
| F a | 0.0836 | 0.7252 | 0.7613 | 0.0144 | 0.0285 | 0.0461 | 0.0297 | 2.34 |
| F a | 0.1337 | 0.7121 | 0.1959 | 0.0162 | 0.0238 | 0.0323 | 0.0241 | 1.90 |
| Ag a | 0.4725 | 0.8491 | 0.1621 | 0.0176 | 0.0231 | 0.0450 | 0.0286 | 2.26 |
| Pb a | 0.8247 | 0.9332 | 0.7138 | 0.0144 | 0.0172 | 0.0185 | 0.0167 | 1.32 |

| T (K) | Mean U of B | Mean U of F | Mean U of Ag | Mean U of Pb |
| --- | --- | --- | --- | --- |
| 0 | 0.0036 | 0.0054 | 0.0029 | 0.0016 |
| 100 | 0.0074 | 0.0115 | 0.0099 | 0.0057 |
| 200 | 0.0128 | 0.0207 | 0.0192 | 0.0112 |
| 300 | 0.0184 | 0.0302 | 0.0286 | 0.0167 |
| 400 | 0.0240 | 0.0400 | 0.0380 | 0.0223 |
| 600 | 0.0354 | 0.0595 | 0.0570 | 0.0334 |
| 900 | 0.0527 | 0.0890 | 0.0854 | 0.0500 |

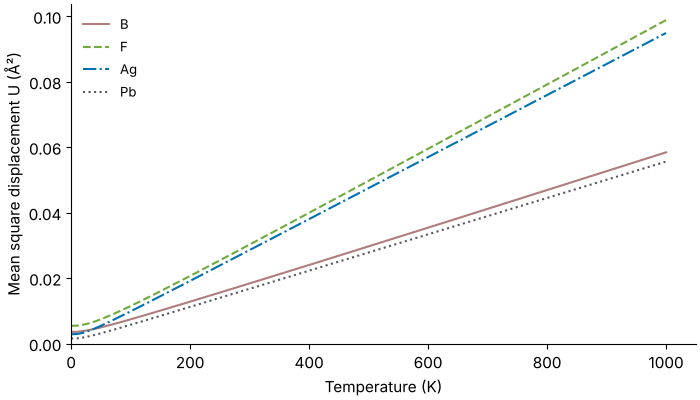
The harmonic mean square displacement along one direction in S14, averaged over directions and over each element's atoms. What remains at 0 K is zero-point motion.

#### The strongest X-ray line, worked through

For 1 1 0, d = 5.3616 Å, so 2θ = 16.52° and sin θ/λ = 0.0933 per Å. Each element's sum is over its atoms in the calculated cell of 34, and holds their phases and thermal factors.

| Element | f (electrons) | Sum, real part | Imaginary part |
| --- | --- | --- | --- |
| B | 4.16 | −0.988 | −0.419 |
| F | 8.39 | −1.444 | −0.056 |
| Ag | 44.31 | −0.309 | −0.133 |
| Pb | 78.15 | 1.094 | 1.385 |

Adding f times each sum gives |F| = 114.5 electrons. The line's strength is |F|² times the number of equivalent reflections, 4, times the Lorentz and polarisation factor (1 + cos²2θ)/(sin²θ·cos θ) = 94.0. Neutrons have the same form without the factor 1 + cos²2θ.

#### Lines

From 2θ = 3.1° to 70°, 189 distinct reflections reach 1% of the strongest for X-rays or for neutrons. These are the 150 strongest. Reflections that overlap are listed apart.

| h k l | d (Å) | 2θ (°) | Equivalents | X-ray F (electrons) | X-ray strength (strongest = 100) | Neutron F (fm) | Neutron strength (strongest = 100) |
| --- | --- | --- | --- | --- | --- | --- | --- |
| 0 0 1 | 6.8631 | 12.89 | 2 | 1.6 | 0.0 | 8.1 | 8.7 |
| 1 0 0 | 6.6269 | 13.35 | 2 | 0.2 | 0.0 | 9.5 | 11.1 |
| 0 1 1 | 5.4850 | 16.15 | 4 | 85.1 | 57.9 | 2.4 | 1.0 |
| 1 1 0 | 5.3616 | 16.52 | 4 | 114.5 | 100.0 | 10.9 | 19.2 |
| 1 0 −1 | 5.2072 | 17.01 | 2 | 72.9 | 19.1 | 1.4 | 0.2 |
| 0 2 0 | 4.5612 | 19.45 | 2 | 173.2 | 81.8 | 5.6 | 1.8 |
| 1 1 −1 | 4.5220 | 19.62 | 4 | 125.0 | 83.7 | 19.2 | 42.7 |
| 1 0 1 | 4.4227 | 20.06 | 2 | 135.2 | 46.8 | 32.7 | 59.2 |
| 1 1 1 | 3.9800 | 22.32 | 4 | 82.0 | 27.5 | 25.5 | 58.8 |
| 0 2 1 | 3.7992 | 23.40 | 4 | 68.3 | 17.3 | 34.9 | 100.0 |
| 1 2 0 | 3.7573 | 23.66 | 4 | 51.5 | 9.6 | 26.5 | 56.5 |
| 0 0 2 | 3.4315 | 25.94 | 2 | 169.3 | 42.9 | 29.1 | 28.6 |
| 1 2 −1 | 3.4308 | 25.95 | 4 | 106.0 | 33.6 | 25.8 | 44.8 |
| 1 0 −2 | 3.2712 | 27.24 | 2 | 73.6 | 7.3 | 14.7 | 6.7 |
| 0 1 2 | 3.2121 | 27.75 | 4 | 139.7 | 50.6 | 33.7 | 67.3 |
| 2 0 −1 | 3.1932 | 27.92 | 2 | 166.3 | 35.4 | 42.7 | 53.6 |
| 1 2 1 | 3.1755 | 28.08 | 4 | 174.2 | 76.7 | 32.2 | 60.2 |
| 2 1 0 | 3.1144 | 28.64 | 4 | 141.3 | 48.4 | 25.8 | 37.3 |
| 1 1 −2 | 3.0790 | 28.98 | 4 | 119.9 | 34.0 | 38.3 | 80.4 |
| 2 1 −1 | 3.0139 | 29.62 | 4 | 115.7 | 30.2 | 37.4 | 73.4 |
| 1 0 2 | 2.8637 | 31.21 | 2 | 6.1 | 0.0 | 13.0 | 4.0 |
| 0 3 1 | 2.7804 | 32.17 | 4 | 139.9 | 37.0 | 41.8 | 78.5 |
| 1 3 0 | 2.7638 | 32.37 | 4 | 99.0 | 18.3 | 21.7 | 21.0 |
| 0 2 2 | 2.7425 | 32.62 | 4 | 116.6 | 24.9 | 24.1 | 25.4 |
| 1 1 2 | 2.7324 | 32.75 | 4 | 100.7 | 18.4 | 32.7 | 46.6 |
| 2 1 1 | 2.6864 | 33.33 | 4 | 156.7 | 43.0 | 38.9 | 63.6 |
| 2 2 0 | 2.6808 | 33.40 | 4 | 82.4 | 11.8 | 43.0 | 77.6 |
| 1 2 −2 | 2.6580 | 33.69 | 4 | 74.0 | 9.4 | 17.5 | 12.6 |
| 1 3 −1 | 2.6257 | 34.12 | 4 | 113.5 | 21.4 | 30.3 | 37.0 |
| 2 2 −1 | 2.6158 | 34.25 | 4 | 115.1 | 21.8 | 13.4 | 7.2 |
| 1 3 1 | 2.5059 | 35.80 | 4 | 41.6 | 2.6 | 16.8 | 10.4 |
| 2 1 −2 | 2.5035 | 35.84 | 4 | 90.4 | 12.2 | 8.6 | 2.7 |
| 1 2 2 | 2.4256 | 37.03 | 4 | 27.8 | 1.1 | 12.1 | 5.1 |
| 2 2 1 | 2.3932 | 37.55 | 4 | 63.1 | 5.4 | 6.8 | 1.6 |
| 0 4 0 | 2.2806 | 39.48 | 2 | 99.5 | 6.0 | 6.9 | 0.7 |
| 0 3 2 | 2.2761 | 39.56 | 4 | 46.3 | 2.6 | 27.7 | 23.6 |
| 2 2 −2 | 2.2610 | 39.84 | 4 | 52.8 | 3.3 | 21.8 | 14.4 |
| 2 3 0 | 2.2404 | 40.22 | 4 | 137.3 | 21.8 | 48.1 | 69.2 |
| 1 3 −2 | 2.2269 | 40.47 | 4 | 142.5 | 23.2 | 55.2 | 90.0 |
| 0 1 3 | 2.2191 | 40.62 | 4 | 144.6 | 23.7 | 47.8 | 66.9 |
| 2 0 2 | 2.2114 | 40.77 | 2 | 26.2 | 0.4 | 52.3 | 39.9 |
| 1 1 −3 | 2.2112 | 40.77 | 4 | 136.4 | 20.9 | 47.6 | 66.1 |
| 3 0 −1 | 2.2097 | 40.80 | 2 | 35.6 | 0.7 | 35.0 | 17.8 |
| 3 0 0 | 2.2090 | 40.82 | 2 | 165.6 | 15.4 | 1.3 | 0.0 |
| 2 3 −1 | 2.2020 | 40.95 | 4 | 84.8 | 8.0 | 17.9 | 9.2 |
| 0 4 1 | 2.1644 | 41.70 | 4 | 57.8 | 3.6 | 25.7 | 18.5 |
| 1 4 0 | 2.1565 | 41.86 | 4 | 128.1 | 17.4 | 34.4 | 33.0 |
| 2 1 2 | 2.1492 | 42.01 | 4 | 106.6 | 11.9 | 17.7 | 8.7 |
| 3 1 −1 | 2.1476 | 42.04 | 4 | 111.3 | 13.0 | 48.0 | 63.7 |
| 3 1 0 | 2.1469 | 42.05 | 4 | 80.3 | 6.8 | 32.1 | 28.4 |
| 1 4 −1 | 2.0889 | 43.28 | 4 | 161.5 | 25.6 | 57.9 | 87.8 |
| 1 3 2 | 2.0850 | 43.36 | 4 | 165.1 | 26.7 | 47.6 | 59.2 |
| 2 3 1 | 2.0643 | 43.82 | 4 | 153.3 | 22.4 | 61.4 | 96.6 |
| 1 0 3 | 2.0619 | 43.87 | 2 | 208.9 | 20.8 | 49.3 | 31.2 |
| 0 2 3 | 2.0451 | 44.25 | 4 | 94.1 | 8.3 | 35.4 | 31.7 |
| 2 0 −3 | 2.0437 | 44.29 | 2 | 182.1 | 15.5 | 26.8 | 9.0 |
| 1 2 −3 | 2.0387 | 44.40 | 4 | 82.0 | 6.2 | 34.5 | 29.8 |
| 1 4 1 | 2.0271 | 44.67 | 4 | 109.1 | 10.9 | 19.8 | 9.7 |
| 3 0 −2 | 2.0116 | 45.03 | 2 | 218.5 | 21.4 | 70.3 | 60.4 |
| 1 1 3 | 2.0113 | 45.04 | 4 | 52.9 | 2.5 | 17.7 | 7.7 |
| 2 1 −3 | 1.9942 | 45.45 | 4 | 21.2 | 0.4 | 17.0 | 7.0 |
| 2 2 2 | 1.9900 | 45.55 | 4 | 112.7 | 11.1 | 16.8 | 6.8 |
| 3 2 −1 | 1.9886 | 45.58 | 4 | 41.3 | 1.5 | 27.9 | 18.7 |
| 3 2 0 | 1.9881 | 45.59 | 4 | 143.1 | 17.9 | 21.4 | 11.0 |
| 2 3 −2 | 1.9776 | 45.85 | 4 | 121.0 | 12.6 | 17.4 | 7.2 |
| 3 1 −2 | 1.9644 | 46.18 | 4 | 79.4 | 5.4 | 18.5 | 8.0 |
| 3 1 1 | 1.9629 | 46.21 | 4 | 123.9 | 13.0 | 50.6 | 60.0 |
| 0 4 2 | 1.8996 | 47.85 | 4 | 80.8 | 5.1 | 8.3 | 1.5 |
| 1 2 3 | 1.8790 | 48.40 | 4 | 158.9 | 19.3 | 38.5 | 32.1 |
| 2 4 0 | 1.8787 | 48.41 | 4 | 111.7 | 9.5 | 26.7 | 15.4 |
| 1 4 −2 | 1.8706 | 48.63 | 4 | 136.8 | 14.1 | 38.8 | 32.3 |
| 2 2 −3 | 1.8649 | 48.79 | 4 | 159.1 | 19.0 | 49.9 | 53.0 |
| 2 4 −1 | 1.8558 | 49.05 | 4 | 113.6 | 9.6 | 24.3 | 12.5 |
| 3 2 −2 | 1.8405 | 49.48 | 4 | 141.0 | 14.4 | 38.7 | 31.3 |
| 3 2 1 | 1.8394 | 49.52 | 4 | 51.9 | 2.0 | 19.4 | 7.9 |
| 0 3 3 | 1.8283 | 49.84 | 4 | 76.3 | 4.2 | 2.3 | 0.1 |
| 1 3 −3 | 1.8236 | 49.97 | 4 | 115.3 | 9.4 | 24.9 | 12.8 |
| 2 3 2 | 1.7886 | 51.02 | 4 | 94.5 | 6.0 | 39.5 | 30.8 |
| 3 3 −1 | 1.7875 | 51.05 | 4 | 117.7 | 9.4 | 4.5 | 0.4 |
| 3 3 0 | 1.7872 | 51.06 | 4 | 5.4 | 0.0 | 24.0 | 11.4 |
| 2 4 1 | 1.7711 | 51.56 | 4 | 88.1 | 5.1 | 12.5 | 3.0 |
| 0 5 1 | 1.7633 | 51.81 | 4 | 145.0 | 13.7 | 16.6 | 5.3 |
| 1 5 0 | 1.7590 | 51.94 | 4 | 102.1 | 6.8 | 14.5 | 4.1 |
| 3 0 2 | 1.7340 | 52.75 | 2 | 102.3 | 3.3 | 27.1 | 6.9 |
| 2 1 3 | 1.7229 | 53.11 | 4 | 76.5 | 3.6 | 14.9 | 4.1 |
| 1 5 −1 | 1.7218 | 53.15 | 4 | 51.5 | 1.6 | 27.0 | 13.5 |
| 2 4 −2 | 1.7154 | 53.37 | 4 | 72.9 | 3.2 | 44.3 | 36.2 |
| 1 3 3 | 1.7068 | 53.66 | 4 | 22.8 | 0.3 | 14.8 | 4.0 |
| 3 1 2 | 1.7035 | 53.77 | 4 | 114.3 | 7.8 | 13.2 | 3.2 |
| 1 1 −4 | 1.7000 | 53.89 | 4 | 70.6 | 3.0 | 22.3 | 9.0 |
| 0 1 4 | 1.6863 | 54.36 | 4 | 114.1 | 7.6 | 17.4 | 5.4 |
| 3 3 −2 | 1.6776 | 54.67 | 4 | 56.7 | 1.9 | 26.9 | 12.8 |
| 3 3 1 | 1.6768 | 54.69 | 4 | 99.3 | 5.7 | 14.5 | 3.7 |
| 4 1 −1 | 1.6460 | 55.81 | 4 | 93.7 | 4.8 | 22.7 | 8.8 |
| 3 2 2 | 1.6209 | 56.75 | 4 | 78.2 | 3.2 | 27.5 | 12.6 |
| 1 2 −4 | 1.6177 | 56.87 | 4 | 109.0 | 6.3 | 4.7 | 0.4 |
| 0 4 3 | 1.6153 | 56.96 | 4 | 85.8 | 3.9 | 5.1 | 0.4 |
| 1 4 −3 | 1.6120 | 57.09 | 4 | 59.9 | 1.9 | 33.0 | 18.0 |
| 0 5 2 | 1.6111 | 57.13 | 4 | 32.9 | 0.6 | 23.3 | 9.0 |
| 2 1 −4 | 1.6099 | 57.17 | 4 | 84.9 | 3.8 | 34.0 | 19.1 |
| 0 2 4 | 1.6060 | 57.32 | 4 | 37.0 | 0.7 | 16.8 | 4.6 |
| 2 5 0 | 1.5982 | 57.63 | 4 | 65.5 | 2.2 | 19.2 | 6.0 |
| 1 5 −2 | 1.5932 | 57.83 | 4 | 33.6 | 0.6 | 18.8 | 5.7 |
| 2 4 2 | 1.5877 | 58.05 | 4 | 114.5 | 6.6 | 36.6 | 21.5 |
| 3 4 0 | 1.5867 | 58.09 | 4 | 69.8 | 2.5 | 17.5 | 4.9 |
| 2 5 −1 | 1.5841 | 58.19 | 4 | 24.2 | 0.3 | 28.0 | 12.6 |
| 4 1 −2 | 1.5727 | 58.65 | 4 | 82.0 | 3.3 | 19.6 | 6.1 |
| 4 0 1 | 1.5541 | 59.43 | 2 | 159.1 | 6.1 | 46.5 | 16.8 |
| 2 2 −4 | 1.5395 | 60.05 | 4 | 50.6 | 1.2 | 39.0 | 23.2 |
| 1 5 2 | 1.5389 | 60.07 | 4 | 154.3 | 11.1 | 43.2 | 28.6 |
| 4 1 1 | 1.5320 | 60.37 | 4 | 36.1 | 0.6 | 22.4 | 7.6 |
| 2 5 1 | 1.5305 | 60.44 | 4 | 51.8 | 1.2 | 20.6 | 6.4 |
| 1 4 3 | 1.5297 | 60.47 | 4 | 63.2 | 1.8 | 32.7 | 16.2 |
| 0 6 0 | 1.5204 | 60.88 | 2 | 76.3 | 1.3 | 32.9 | 8.1 |
| 1 2 4 | 1.5094 | 61.37 | 4 | 55.4 | 1.4 | 27.0 | 10.7 |
| 3 4 −2 | 1.5085 | 61.41 | 4 | 99.6 | 4.4 | 29.3 | 12.7 |
| 3 4 1 | 1.5080 | 61.44 | 4 | 45.5 | 0.9 | 27.2 | 10.9 |
| 3 3 2 | 1.5064 | 61.51 | 4 | 55.0 | 1.3 | 16.9 | 4.2 |
| 1 3 −4 | 1.5038 | 61.63 | 4 | 61.7 | 1.7 | 31.8 | 14.9 |
| 0 3 4 | 1.4945 | 62.05 | 4 | 88.3 | 3.4 | 22.4 | 7.3 |
| 2 5 −2 | 1.4940 | 62.07 | 4 | 106.2 | 4.9 | 7.8 | 0.9 |
| 3 0 3 | 1.4742 | 63.00 | 2 | 75.6 | 1.2 | 54.5 | 21.1 |
| 4 2 1 | 1.4711 | 63.15 | 4 | 134.9 | 7.6 | 26.7 | 10.1 |
| 4 3 −1 | 1.4661 | 63.39 | 4 | 70.3 | 2.1 | 21.4 | 6.5 |
| 1 6 −1 | 1.4594 | 63.72 | 4 | 104.6 | 4.5 | 34.1 | 16.3 |
| 3 1 −4 | 1.4568 | 63.84 | 4 | 107.5 | 4.7 | 18.0 | 4.5 |
| 3 1 3 | 1.4554 | 63.91 | 4 | 94.1 | 3.6 | 27.3 | 10.4 |
| 4 3 0 | 1.4548 | 63.94 | 4 | 115.6 | 5.4 | 39.2 | 21.4 |
| 4 1 −3 | 1.4404 | 64.66 | 4 | 109.9 | 4.8 | 29.9 | 12.3 |
| 2 3 −4 | 1.4403 | 64.66 | 4 | 114.1 | 5.2 | 32.7 | 14.6 |
| 0 5 3 | 1.4266 | 65.36 | 4 | 93.3 | 3.4 | 37.1 | 18.5 |
| 1 5 −3 | 1.4242 | 65.49 | 4 | 102.3 | 4.0 | 34.1 | 15.7 |
| 2 1 4 | 1.4146 | 65.99 | 4 | 27.0 | 0.3 | 16.7 | 3.7 |
| 4 3 −2 | 1.4136 | 66.04 | 4 | 76.5 | 2.2 | 21.2 | 6.0 |
| 3 5 −1 | 1.4069 | 66.40 | 4 | 127.9 | 6.1 | 10.6 | 1.5 |
| 3 5 0 | 1.4067 | 66.40 | 4 | 23.4 | 0.2 | 32.4 | 13.9 |
| 3 2 3 | 1.4029 | 66.61 | 4 | 72.3 | 2.0 | 22.2 | 6.5 |
| 2 4 3 | 1.3907 | 67.27 | 4 | 66.3 | 1.6 | 36.9 | 17.7 |
| 4 2 −3 | 1.3894 | 67.34 | 4 | 30.4 | 0.3 | 22.6 | 6.6 |
| 4 3 1 | 1.3839 | 67.65 | 4 | 19.7 | 0.1 | 20.6 | 5.5 |
| 1 1 −5 | 1.3736 | 68.22 | 4 | 65.7 | 1.5 | 31.6 | 12.7 |
| 2 6 −1 | 1.3727 | 68.27 | 4 | 90.5 | 2.9 | 29.1 | 10.8 |
| 0 4 4 | 1.3712 | 68.35 | 4 | 92.8 | 3.0 | 44.8 | 25.5 |
| 2 2 4 | 1.3662 | 68.64 | 4 | 136.1 | 6.5 | 44.4 | 24.8 |
| 2 5 −3 | 1.3609 | 68.95 | 4 | 25.9 | 0.2 | 22.7 | 6.5 |
| 0 1 5 | 1.3574 | 69.15 | 4 | 75.3 | 2.0 | 28.5 | 10.2 |
| 3 5 −2 | 1.3513 | 69.50 | 4 | 18.7 | 0.1 | 17.7 | 3.9 |
| 4 4 −1 | 1.3492 | 69.63 | 4 | 86.2 | 2.5 | 23.9 | 7.1 |
| 4 2 2 | 1.3432 | 69.99 | 4 | 22.8 | 0.2 | 19.0 | 4.4 |
| 1 6 2 | 1.3430 | 70.00 | 4 | 19.7 | 0.1 | 32.7 | 13.1 |

### Limits

As a test, six supercells were drawn from the harmonic phonons' own distribution of displacements, with zero-point motion. This is the rms force that the harmonic constants miss in them, as a share of the whole, at the first of 100, 300 and 600 K where it passes 40%. The test's supercell is smaller than the phonons', and has harmonic constants of its own. A large share need not shift an element's mean frequency much.

| T (K) | All atoms of S14 | B | F | Ag | Pb |
| --- | --- | --- | --- | --- | --- |
| 300 | 39% | 27% | 46% | 53% | 43% |
| 600 | 59% | 35% | 67% | 74% | 56% |

Texture, absorption, anomalous scattering and diffuse scattering are left out. Neutrons are strongly absorbed by natural B, and that absorption is left out. With the force constants interpolated between the supercell's own wave vectors, S14 has imaginary modes down to 0.11i THz, which are left out of any sum that meets them. At q = (−1/17, 1/17, −1/17) in the conventional cell's reciprocal axes, interpolation gives 0.11i THz, and a supercell that holds that wave vector gives 0.20 THz. So that mode is an artefact of the interpolation. In S14 59% of the rms force at 600 K isn't harmonic, so its values at that temperature and above are rough. For Ag in S14 53% of the rms force isn't harmonic at 300 K, so that element's motion is rough from there. No separate long-range electric term is added to the phonons, so the splitting of longitudinal from transverse optical modes is missing at Γ and rough near it.

The expansion behind the warm cell proved to hang on the size of the strains used to find it, so that cell and its lines' angles are rough.

## Local structure and the atoms' vibrations of polymorph S14

The phonons here are calculated in the learned interatomic potential that was used for the structure search.

Total scattering and X-ray absorption fine structure see distances between atoms, blurred by vibration. Neighbours tend to move together, so the blur is less than their separate motions would give. For two atoms joined by the unit vector d, the mean square relative displacement is σ² = d·U₁·d + d·U₂·d − 2⟨(d·u₁)(d·u₂)⟩, where U is an atom's own mean square displacement and the last term is summed over all the phonons with their phases.

### Polymorph S14

The phonons are the learned potential's, from a supercell of 3366 atoms and a mesh of 8×8×6 wave vectors. Distances are those of its static structure, with no thermal expansion.

#### Near contacts

Each row is a set of contacts that symmetry makes equal, in the first shell of its two elements. Two elements are listed if their shortest distance is within 1.25 times the larger of their nearest-neighbour distances. A shell ends at the widest gap in their distances that begins within 1.35 times the shortest. σ² is in Å². The last column is the share of the two atoms' separate motion at 300 K that their moving together removes.

| Pair | Length (Å) | In the primitive cell | σ² at 20 K | σ² at 100 K | σ² at 200 K | σ² at 300 K | σ² at 450 K | σ² at 600 K | Correlation |
| --- | --- | --- | --- | --- | --- | --- | --- | --- | --- |
| B–F | 1.383 | 2 | 0.0023 | 0.0024 | 0.0024 | 0.0025 | 0.0027 | 0.0030 | 92% |
| B–F | 1.383 | 2 | 0.0023 | 0.0023 | 0.0024 | 0.0024 | 0.0026 | 0.0029 | 94% |
| B–F | 1.392 | 2 | 0.0024 | 0.0024 | 0.0024 | 0.0025 | 0.0027 | 0.0031 | 91% |
| B–F | 1.393 | 2 | 0.0024 | 0.0024 | 0.0025 | 0.0026 | 0.0028 | 0.0031 | 94% |
| B–F | 1.394 | 2 | 0.0024 | 0.0024 | 0.0024 | 0.0025 | 0.0027 | 0.0030 | 95% |
| B–F | 1.396 | 2 | 0.0024 | 0.0024 | 0.0025 | 0.0025 | 0.0027 | 0.0031 | 94% |
| B–F | 1.399 | 2 | 0.0024 | 0.0025 | 0.0025 | 0.0026 | 0.0028 | 0.0032 | 93% |
| B–F | 1.402 | 2 | 0.0025 | 0.0025 | 0.0025 | 0.0026 | 0.0029 | 0.0033 | 93% |
| B–F | 1.403 | 2 | 0.0025 | 0.0025 | 0.0026 | 0.0027 | 0.0029 | 0.0033 | 93% |
| B–F | 1.403 | 2 | 0.0025 | 0.0025 | 0.0026 | 0.0026 | 0.0029 | 0.0033 | 91% |
| B–F | 1.404 | 2 | 0.0025 | 0.0025 | 0.0025 | 0.0026 | 0.0029 | 0.0032 | 93% |
| B–F | 1.405 | 2 | 0.0025 | 0.0025 | 0.0026 | 0.0027 | 0.0029 | 0.0033 | 92% |
| Ag–F | 2.400 | 2 | 0.0040 | 0.0056 | 0.0089 | 0.0125 | 0.0181 | 0.0239 | 65% |
| Ag–F | 2.405 | 2 | 0.0047 | 0.0061 | 0.0093 | 0.0131 | 0.0190 | 0.0250 | 70% |
| Ag–F | 2.483 | 2 | 0.0054 | 0.0079 | 0.0130 | 0.0185 | 0.0271 | 0.0359 | 59% |
| Ag–F | 2.529 | 2 | 0.0063 | 0.0101 | 0.0174 | 0.0251 | 0.0371 | 0.0491 | 66% |
| Ag–F | 2.621 | 2 | 0.0067 | 0.0115 | 0.0201 | 0.0292 | 0.0432 | 0.0573 | 42% |
| Ag–F | 2.690 | 2 | 0.0076 | 0.0136 | 0.0241 | 0.0352 | 0.0521 | 0.0691 | 30% |
| Ag–F | 2.837 | 2 | 0.0098 | 0.0214 | 0.0398 | 0.0587 | 0.0874 | 0.1162 | 13% |
| Pb–F | 2.444 | 2 | 0.0034 | 0.0047 | 0.0075 | 0.0105 | 0.0152 | 0.0200 | 68% |
| Pb–F | 2.513 | 2 | 0.0040 | 0.0058 | 0.0094 | 0.0134 | 0.0195 | 0.0257 | 57% |
| Pb–F | 2.563 | 2 | 0.0041 | 0.0063 | 0.0105 | 0.0150 | 0.0219 | 0.0289 | 51% |
| Pb–F | 2.570 | 2 | 0.0040 | 0.0063 | 0.0106 | 0.0152 | 0.0223 | 0.0294 | 59% |
| Pb–F | 2.571 | 2 | 0.0046 | 0.0072 | 0.0122 | 0.0175 | 0.0257 | 0.0340 | 54% |
| Pb–F | 2.682 | 2 | 0.0069 | 0.0117 | 0.0206 | 0.0300 | 0.0445 | 0.0590 | 33% |
| Pb–F | 2.724 | 2 | 0.0049 | 0.0103 | 0.0186 | 0.0272 | 0.0402 | 0.0534 | 19% |
| Pb–F | 2.760 | 2 | 0.0062 | 0.0106 | 0.0186 | 0.0270 | 0.0399 | 0.0530 | 37% |
| Pb–F | 2.763 | 2 | 0.0071 | 0.0120 | 0.0212 | 0.0309 | 0.0458 | 0.0608 | 33% |

Where a shell is narrow, a measurement sees its thermal σ² and the static variance of its lengths added together. By kind, and split at any gap of over 0.2 Å, these are:

| Pair | Contacts in the primitive cell | Mean length (Å) | Static variance (Å²) | Thermal σ² at 20 K (Å²) | At 300 K | Range of lengths (Å) | Range of σ² at 300 K |
| --- | --- | --- | --- | --- | --- | --- | --- |
| B–F | 24 | 1.396 | 0.0001 | 0.0024 | 0.0026 | 1.383 to 1.405 | 0.0024 to 0.0027 |
| Ag–F | 14 | 2.566 | 0.0219 | 0.0064 | 0.0275 | 2.400 to 2.837 | 0.0125 to 0.0587 |
| Pb–F | 18 | 2.621 | 0.0117 | 0.0050 | 0.0207 | 2.444 to 2.763 | 0.0105 to 0.0309 |

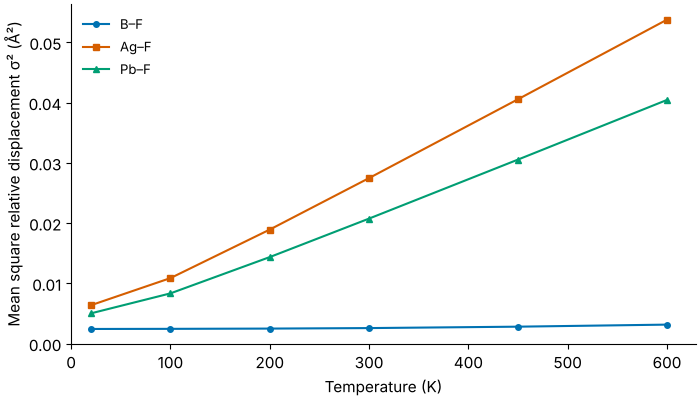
The mean σ² of each kind of near contact in S14. A stiff bond has a small value that rises slowly.

#### Pair distribution

Every pair within 13.5 Å adds a Gaussian of variance σ² at its distance. With ρᵢⱼ(r) the pairs of two elements per Å and per atom, each counted from both of its atoms, ρ the atoms per Å³ and w an element's weight, G(r) = Σ wᵢ·wⱼ·ρᵢⱼ(r)/(⟨w⟩²·r) − 4πr·ρ. Here ρ = 1/12.238. For X-rays w is taken as the atomic number, and for neutrons it is the natural element's scattering length in pymatgen's table. At 300 K, in 1/Å²:

| r (Å) | X-rays | neutrons |
| --- | --- | --- |
| 1.20 | −1.23 | −1.23 |
| 1.30 | −1.04 | −0.07 |
| 1.40 | 0.16 | 5.47 |
| 1.50 | −1.34 | −0.70 |
| 1.60 | −1.64 | −1.64 |
| 1.70 | −1.75 | −1.75 |
| 1.80 | −1.85 | −1.85 |
| 1.90 | −1.95 | −1.95 |
| 2.00 | −2.05 | −2.05 |
| 2.10 | −2.06 | −2.02 |
| 2.20 | −0.91 | 0.50 |
| 2.30 | 1.01 | 3.48 |
| 2.40 | 1.04 | 0.10 |
| 2.50 | 1.88 | −0.03 |
| 2.60 | 1.78 | 0.34 |
| 2.70 | 0.99 | 0.54 |
| 2.80 | 0.17 | 0.64 |
| 2.90 | −0.51 | 0.50 |
| 3.00 | −1.00 | 0.15 |
| 3.10 | −1.17 | −0.16 |
| 3.20 | −1.10 | −0.33 |
| 3.30 | −1.08 | −0.46 |
| 3.40 | −1.28 | −0.66 |
| 3.50 | −1.51 | −0.80 |
| 3.60 | −1.55 | −0.67 |
| 3.70 | −1.31 | −0.21 |
| 3.80 | −1.06 | 0.22 |
| 3.90 | −1.00 | 0.25 |
| 4.00 | −0.63 | 0.10 |
| 4.10 | 0.43 | 0.07 |
| 4.20 | 1.88 | 0.18 |
| 4.30 | 3.03 | 0.38 |
| 4.40 | 3.25 | 0.59 |
| 4.50 | 2.60 | 0.71 |
| 4.60 | 1.71 | 0.71 |
| 4.70 | 1.12 | 0.70 |
| 4.80 | 0.75 | 0.67 |
| 4.90 | 0.22 | 0.61 |
| 5.00 | −0.50 | 0.52 |
| 5.10 | −1.22 | 0.32 |
| 5.20 | −1.82 | −0.06 |
| 5.30 | −2.27 | −0.54 |
| 5.40 | −2.54 | −0.93 |
| 5.50 | −2.56 | −1.08 |
| 5.60 | −2.22 | −1.02 |
| 5.70 | −1.42 | −0.80 |
| 5.80 | −0.28 | −0.58 |
| 5.90 | 0.65 | −0.47 |
| 6.00 | 0.96 | −0.50 |
| 6.10 | 0.86 | −0.55 |
| 6.20 | 0.67 | −0.46 |
| 6.30 | 0.40 | −0.13 |
| 6.40 | 0.25 | 0.35 |
| 6.50 | 0.69 | 0.81 |
| 6.60 | 1.90 | 1.14 |
| 6.70 | 3.40 | 1.35 |
| 6.80 | 4.25 | 1.41 |
| 6.90 | 3.89 | 1.26 |
| 7.00 | 2.63 | 0.87 |
| 7.10 | 1.07 | 0.34 |
| 7.20 | −0.37 | −0.20 |
| 7.30 | −1.43 | −0.63 |
| 7.40 | −1.99 | −0.89 |
| 7.50 | −2.08 | −0.92 |
| 7.60 | −1.75 | −0.72 |
| 7.70 | −1.09 | −0.40 |
| 7.80 | −0.35 | −0.12 |
| 7.90 | 0.07 | −0.03 |
| 8.00 | −0.12 | −0.15 |

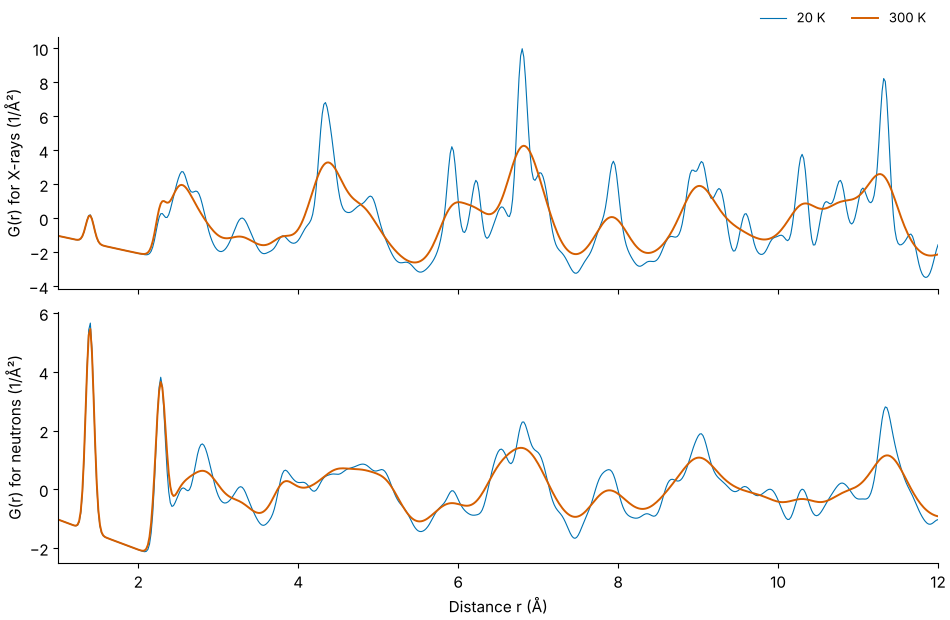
The reduced pair distribution function of S14 at 20 and 300 K, weighted for X-rays and for neutrons. The peaks' widths come from harmonic vibration alone, with no instrument's blur.

#### Kinetic energies and isotopes

An atom's kinetic energy K is half of its share of every mode's energy, and its mean force constant is its mass times its mean square angular frequency. K exceeds the classical 3kT/2 by an amount that, when hot, goes as the force constant over the mass, so among one element's sites the stiffest draws the heavy isotopes most. Modes too soft to count elsewhere are given their classical energy here. For a nominal isotope one unit heavier than the element's mean mass m, whether or not it has one, ln β = (K/kT − 3/2)/(m + 1), to first order in the mass. For the first site below at 300 K that is (91.206/25.852 − 1.5)/(10.81 + 1) = 171.72×10⁻³. Between two phases at equilibrium the difference of their 1000 ln β is the vibrational part of the fractionation, per thousand. In the heaviest elements the nucleus's size matters more.

| Element | Atoms | Nearest neighbour (Å) | K at 20 K (meV) | K at 300 K | K at 600 K | Force constant (N/m) | 1000 ln β at 300 K | At 600 K |
| --- | --- | --- | --- | --- | --- | --- | --- | --- |
| B | 2 | 1.392 | 86.170 | 91.206 | 110.180 | 619 | 171.72 | 53.43 |
| B | 2 | 1.383 | 85.500 | 90.670 | 109.804 | 611 | 169.96 | 52.81 |
| B | 2 | 1.383 | 85.798 | 90.749 | 109.825 | 611 | 170.22 | 52.85 |
| F | 2 | 1.402 | 32.928 | 51.315 | 84.608 | 224 | 24.25 | 6.82 |
| F | 2 | 1.383 | 32.986 | 51.743 | 84.940 | 236 | 25.08 | 7.14 |
| F | 2 | 1.383 | 32.581 | 51.433 | 84.753 | 230 | 24.48 | 6.96 |
| F | 2 | 1.403 | 32.183 | 50.909 | 84.362 | 215 | 23.46 | 6.58 |
| F | 2 | 1.396 | 33.495 | 51.597 | 84.788 | 230 | 24.79 | 6.99 |
| F | 2 | 1.394 | 33.688 | 51.775 | 84.898 | 233 | 25.14 | 7.10 |
| F | 2 | 1.392 | 33.311 | 51.593 | 84.800 | 230 | 24.79 | 7.01 |
| F | 2 | 1.393 | 32.082 | 51.203 | 84.577 | 223 | 24.03 | 6.79 |
| F | 2 | 1.403 | 32.754 | 51.259 | 84.583 | 223 | 24.14 | 6.80 |
| F | 2 | 1.404 | 33.525 | 51.462 | 84.677 | 225 | 24.53 | 6.89 |
| F | 2 | 1.399 | 32.713 | 51.251 | 84.577 | 223 | 24.13 | 6.79 |
| F | 2 | 1.405 | 32.997 | 51.169 | 84.501 | 220 | 23.97 | 6.72 |
| Ag | 2 | 2.400 | 6.939 | 39.308 | 77.826 | 46 | 0.19 | 0.05 |
| Pb | 2 | 2.444 | 6.499 | 39.243 | 77.797 | 81 | 0.09 | 0.02 |

### Limits

As a test, six supercells were drawn from the harmonic phonons' own distribution of displacements, with zero-point motion. This is the rms force that the harmonic constants miss in them, as a share of the whole, at the first of 100, 300 and 600 K where it passes 40%. The test's supercell is smaller than the phonons', and has harmonic constants of its own. A large share need not shift an element's mean frequency much.

| T (K) | All atoms of S14 | B | F | Ag | Pb |
| --- | --- | --- | --- | --- | --- |
| 300 | 39% | 27% | 46% | 53% | 43% |
| 600 | 59% | 35% | 67% | 74% | 56% |

The motion is harmonic, so the peaks are symmetric. These values have no error bar of their own. With the force constants interpolated between the supercell's own wave vectors, S14 has imaginary modes down to 0.11i THz, which are left out of any sum that meets them. At q = (−1/17, 1/17, −1/17) in the conventional cell's reciprocal axes, interpolation gives 0.11i THz, and a supercell that holds that wave vector gives 0.20 THz. So that mode is an artefact of the interpolation. In S14 59% of the rms force at 600 K isn't harmonic, so its values at that temperature and above are rough. For Ag in S14 53% of the rms force isn't harmonic at 300 K, so that element's motion is rough from there. No separate long-range electric term is added to the phonons, so the splitting of longitudinal from transverse optical modes is missing at Γ and rough near it. Neutrons are strongly absorbed by natural B, and that absorption is left out.

## Optical properties of AgB3PbF12 in polymorph S14

It is one ordered structure, in space group P21.

#### Set-up

The cell has 34 atoms, and these vectors in Å, which fix the axes x, y and z and all fractional coordinates: a₁ = (6.7118, -0.0090, 0.0012); a₂ = (-0.9847, 6.7405, 0.0011); a₃ = (-0.0018, -0.0040, 8.9910). The ground state is that of r²SCAN+rVV10 in VASP, at 600 eV on a 4×4×3 mesh, with 256 valence electrons.

```
       N       E                     dE             d eps       ncg     rms          rms(c)
DAV:   1    -0.355983802829E+03   -0.35598E+03   -0.73788E+00 12280   0.183E+01    0.211E+00
DAV:   2    -0.355908322465E+03    0.75480E-01   -0.59303E-01 13650   0.609E+00    0.115E+00
DAV:   3    -0.355898166069E+03    0.10156E-01   -0.17987E-01 13170   0.233E+00    0.454E-01
DAV:   4    -0.355898684255E+03   -0.51819E-03   -0.20097E-02 13550   0.110E+00    0.195E-01
DAV:   5    -0.355898556508E+03    0.12775E-03   -0.25220E-03 12980   0.301E-01    0.464E-02
DAV:   6    -0.355898603790E+03   -0.47282E-04   -0.42104E-04 14740   0.170E-01    0.278E-02
DAV:   7    -0.355898613512E+03   -0.97222E-05   -0.33784E-05  7610   0.528E-02
   1 F= -.35589861E+03 E0= -.35589861E+03  d E =-.657615E-37
```

Its density was then held while many empty bands were found on other meshes. ε₂ is the sum of the squared dipoles of all the vertical transitions at each energy, integrated by tetrahedra, and ε₁ follows from it by the Kramers–Kronig relation. This treats electrons and holes as independent, so it has no excitons, no local fields and no transitions that need a phonon. These are the optical run's main settings.

```
ENCUT = 600
NBANDS = 254
ISMEAR = -5
SIGMA = 0.03
METAGGA = R2SCAN
LUSE_VDW = True
BPARAM = 11.95
CPARAM = 0.0093
ICHARG = 11
LOPTICS = True
OMEGAMAX = 120
NEDOS = 12001
CSHIFT = 1e-06
```

#### Convergence

On the 3×3×2 mesh VASP's real part begins with the static tensor:

```
  frequency dependent      REAL DIELECTRIC FUNCTION (independent particle, no local field effects) density-density
     E(ev)        X           Y           Z          XY          YZ          ZX
    0.000000    2.184797    2.188619    2.179897    0.008461    0.000052   -0.000079
```

On the 4×4×3 mesh VASP's real part begins with the static tensor:

```
  frequency dependent      REAL DIELECTRIC FUNCTION (independent particle, no local field effects) density-density
     E(ev)        X           Y           Z          XY          YZ          ZX
    0.000000    2.185640    2.189189    2.182757    0.008441   -0.000107   -0.000017
```

| Mesh | Distinct points | Bands | Complete to (eV) | Least direct gap (eV) | ε₁(0) along x | Along y | Along z | Mean |
| --- | --- | --- | --- | --- | --- | --- | --- | --- |
| 3×3×2 | 10 | 260 | 27.95 | 4.710 | 2.185 | 2.189 | 2.180 | 2.184 |
| 4×4×3 | 26 | 260 | 27.83 | 4.682 | 2.186 | 2.189 | 2.183 | 2.186 |

A run is complete up to its top band's lowest level, measured from the valence top. VASP rounds the number of bands up to suit its processors, so two meshes can have unlike numbers. The finer mesh is the one used from here on. As a check, the static limit was also summed directly from the dipoles at the mesh's points, as ε = 1 + (8π e²/V) Σ w r²/ΔE, where r² is the squared dipole as a mean over x, y and z, with e² = 14.400 eV Å, V = 406.68 Å³ and w each point's weight with its spins. That gives 2.186, against 2.186 from VASP. Up to 25 eV, where both runs are complete, this sum is 2.065 on the coarser mesh and 2.065 on the finer. The table shows how this sum and the oscillator strengths build up with the transitions' energy.

| Up to (eV) | ε₁(0) so far | Electrons' worth of strength |
| --- | --- | --- |
| 5 | 1.000 | 0.00 |
| 6 | 1.009 | 0.08 |
| 7 | 1.019 | 0.20 |
| 8 | 1.100 | 1.59 |
| 9 | 1.282 | 5.47 |
| 10 | 1.395 | 8.46 |
| 11 | 1.459 | 10.51 |
| 12 | 1.498 | 12.03 |
| 14 | 1.585 | 16.36 |
| 16 | 1.662 | 21.54 |
| 18 | 1.776 | 31.23 |
| 20 | 1.881 | 42.35 |
| 22 | 1.975 | 54.62 |
| 24 | 2.043 | 65.23 |
| 26 | 2.084 | 72.71 |
| 28 | 2.116 | 79.52 |
| 30 | 2.138 | 85.07 |
| all | 2.186 | 104.21 |

A complete set of bands would give about the cell's 256 electrons, so 152 are missing, all in transitions above 27.83 eV. One electron's strength at the energy ΔE adds (4π e² ħ²/mV)/ΔE² = 3.39 eV²/ΔE² to the static permittivity. So the permittivity here is too low, by at most 152 × 3.39/27.83² = 0.66, and by less as far as those transitions lie higher.

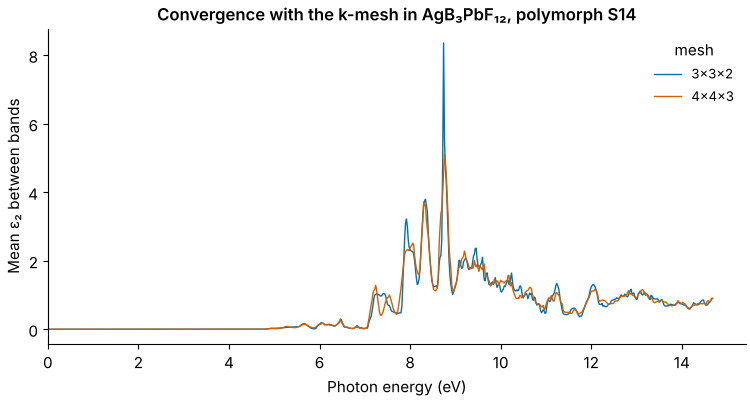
The mean ε₂ of transitions between bands on each k-mesh, as calculated, with no shift and no further smoothing.

#### The gap

The band edges were sought on the finer mesh and in a further run at the held density, at Γ and at the band edges' own points. These are VASP's levels in eV round the gap, where the edges and the least direct gap lie.

```
 k-point     1 :       0.0000    0.5000    0.0000
  band No.  band energies     occupation
    127       0.2462      2.00000
    128       0.3348      2.00000
    129       5.0167      0.00000
    130       5.2810      0.00000
```

So r²SCAN+rVV10 has the valence top at (0, 0.5, 0) and the conduction bottom at (0, 0.5, 0), and its gap is 5.0167 − 0.3348 = 4.682 eV. The least direct gap is 4.682 eV, at (0, 0.5, 0).

A semilocal functional tends to make gaps too narrow, so the levels were calculated again in the hybrid HSE06. A gap needs fewer k-points than a spectrum does. It was run at 500 eV on a 2×2×2 mesh, with the band edges' own points added at no weight where the mesh lacks them. r²SCAN was run first with the same settings and no rVV10, to give the starting orbitals and a gap to compare with.

```
 k-point     3 :       0.0000    0.5000    0.0000
  band No.  band energies     occupation
    127       0.2488      2.00000
    128       0.3372      2.00000
    129       5.0755      0.00000
    130       5.3349      0.00000
```

Its gap is 5.0755 − 0.3372 = 4.738 eV, and its least direct gap among these few points 4.738 eV. The hybrid then took these settings and cycles.

```
ENCUT = 500
NBANDS = 150
GGA = PE
LHFCALC = True
HFSCREEN = 0.20787
PRECFOCK = Fast
```

```
       N       E                     dE             d eps       ncg     rms          rms(c)
DAV:   1    -0.222890654519E+03   -0.22289E+03   -0.65749E+00  3435   0.182E+01    0.218E+00
DAV:   2    -0.222854461238E+03    0.36193E-01   -0.23668E-01  3750   0.296E+00    0.163E+00
DAV:   3    -0.222805123259E+03    0.49338E-01   -0.59454E-02  3600   0.189E+00    0.106E+00
DAV:   4    -0.222786713999E+03    0.18409E-01   -0.25372E-02  3135   0.116E+00    0.673E-01
DAV:   5    -0.222780096154E+03    0.66178E-02   -0.96313E-03  3210   0.672E-01    0.437E-01
DAV:   6    -0.222777563936E+03    0.25322E-02   -0.28732E-03  2115   0.389E-01    0.294E-01
DAV:   7    -0.222776548865E+03    0.10151E-02   -0.14620E-03  1755   0.255E-01    0.200E-01
DAV:   8    -0.222776154936E+03    0.39393E-03   -0.83660E-04  1695   0.204E-01    0.140E-01
DAV:   9    -0.222775999996E+03    0.15494E-03   -0.47354E-04  1560   0.169E-01
   1 F= -.22277600E+03 E0= -.22277600E+03  d E =-.223309E-68
```

These are its levels at every point that was run.

```
 k-point     1 :       0.0000    0.0000    0.0000
  band No.  band energies     occupation
    127      -0.9283      2.00000
    128      -0.9030      2.00000
    129       5.7385      0.00000
    130       6.2411      0.00000
 k-point     2 :       0.5000    0.0000    0.0000
  band No.  band energies     occupation
    127      -0.9260      2.00000
    128      -0.9221      2.00000
    129       5.5047      0.00000
    130       6.1307      0.00000
 k-point     3 :       0.0000    0.5000    0.0000
  band No.  band energies     occupation
    127      -0.9306      2.00000
    128      -0.8352      2.00000
    129       5.4558      0.00000
    130       5.7174      0.00000
 k-point     4 :       0.5000    0.5000    0.0000
  band No.  band energies     occupation
    127      -0.9413      2.00000
    128      -0.8557      2.00000
    129       5.6940      0.00000
    130       5.7962      0.00000
 k-point     5 :       0.0000    0.0000    0.5000
  band No.  band energies     occupation
    127      -0.9169      2.00000
    128      -0.9163      2.00000
    129       5.8766      0.00000
    130       5.8779      0.00000
 k-point     6 :       0.5000    0.0000    0.5000
  band No.  band energies     occupation
    127      -0.9227      2.00000
    128      -0.9222      2.00000
    129       5.7841      0.00000
    130       5.7852      0.00000
 k-point     7 :       0.0000    0.5000    0.5000
  band No.  band energies     occupation
    127      -0.8938      2.00000
    128      -0.8935      2.00000
    129       5.5647      0.00000
    130       5.5653      0.00000
 k-point     8 :       0.5000    0.5000    0.5000
  band No.  band energies     occupation
    127      -0.8920      2.00000
    128      -0.8917      2.00000
    129       5.8590      0.00000
    130       5.8604      0.00000
```

The valence top lies at (0, 0.5, 0) and the conduction bottom at (0, 0.5, 0), so the gap is 5.4558 − (-0.8352) = 6.291 eV. Among these points the least direct gap is 6.291 eV, at (0, 0.5, 0). At the same settings the hybrid thus changes the gap by +1.553 eV. Those settings, with no rVV10, a lower cutoff and fewer points, take the gap from r²SCAN+rVV10's 4.682 to 4.738 eV, which no error bar here covers. Against the gap of the spectrum's own bands, HSE06's lies 6.2910 − 4.6819 = 1.6091 eV higher. Moving all their empty levels up by that puts their least direct gap at 4.682 + 1.609 = 6.29 eV.

For an error bar both were run again on a 2×2×1 mesh. First r²SCAN, then HSE06:

```
 k-point     3 :       0.0000    0.5000    0.0000
  band No.  band energies     occupation
    127       0.2491      2.00000
    128       0.3375      2.00000
    129       5.0753      0.00000
    130       5.3347      0.00000
```

```
 k-point     3 :       0.0000    0.5000    0.0000
  band No.  band energies     occupation
    127      -0.9318      2.00000
    128      -0.8368      2.00000
    129       5.4562      0.00000
    130       5.7177      0.00000
```

Here the gaps are 5.0753 − 0.3375 = 4.738 eV and 5.4562 − (-0.8368) = 6.293 eV, so the hybrid's change is +1.555 eV. HSE06's gaps on the two meshes differ by |6.2910 − 6.2930| = 0.0020 eV.

Heavy atoms' orbitals make up part of the band edges, so r²SCAN was also run with spinors and spin–orbit coupling, self-consistently on a 2×2×2 mesh with the band edges' own points added. Without the coupling it gave edges that are already printed above. These are the edges with it, where each level holds one electron.

```
 k-point     3 :       0.0000    0.5000    0.0000
  band No.  band energies     occupation
    253       0.3361      1.00000
    254       0.3361      1.00000
    255       0.4134      1.00000
    256       0.4134      1.00000
    257       4.5196      0.00000
    258       4.5196      0.00000
    259       4.6666      0.00000
    260       4.6666      0.00000
```

The gap goes from 5.0755 − 0.3372 = 4.738 eV to 4.5196 − 0.4134 = 4.106 eV, a change of -0.632 eV. Added to HSE06's gap, that gives 5.66 eV. The spectrum below leaves the coupling out.

#### Which transitions are allowed

A transition's oscillator strength along an axis is f = ΔE |r|² / (ħ²/2m), with r the dipole between its two states, read from VASP's file WAVEDER. It is added up over degenerate levels, for one spin. ħ²/2m is 3.810 eV Å². Here and below, physical constants are CODATA's. V1 is the highest filled band and C1 the lowest empty one. Here a transition counts as allowed if f reaches 0.05 along some axis, as forbidden if it stays under 0.001, and as weak in between. These are the lowest at the points of the further run, among those from at most the 11 highest filled bands to at most the 7 lowest empty ones, with r²SCAN+rVV10's own energies.

At (0, 0.5, 0):

| ΔE (eV) | From | To | r² along x, y, z (Å²) | f along x | f along y | f along z | Kind |
| --- | --- | --- | --- | --- | --- | --- | --- |
| 4.682 | V1 (Ag d 85% and F p 14%) | C1 (Pb p 39%, F p 22%, Ag s 22% and F s 12%) | 0.0001, 0.0001, 0.0000 | 0.0001 | 0.0001 | 0.0000 | forbidden |
| 4.771 | V2 (Ag d 87% and F p 11%) | C1 (Pb p 39%, F p 22%, Ag s 22% and F s 12%) | 0.0000, 0.0000, 0.0031 | 0.0000 | 0.0000 | 0.0039 | weak |
| 4.946 | V1 (Ag d 85% and F p 14%) | C2 (Pb p 42%, F p 22%, Ag s 22% and F s 10%) | 0.0000, 0.0000, 0.0026 | 0.0000 | 0.0000 | 0.0034 | weak |
| 5.035 | V2 (Ag d 87% and F p 11%) | C2 (Pb p 42%, F p 22%, Ag s 22% and F s 10%) | 0.0001, 0.0186, 0.0000 | 0.0001 | 0.0246 | 0.0000 | weak |
| 5.092 | V3 (Ag d 91%) | C1 (Pb p 39%, F p 22%, Ag s 22% and F s 12%) | 0.0001, 0.0002, 0.0000 | 0.0001 | 0.0003 | 0.0000 | forbidden |
| 5.125 | V4 (Ag d 93%) | C1 (Pb p 39%, F p 22%, Ag s 22% and F s 12%) | 0.0000, 0.0000, 0.0001 | 0.0000 | 0.0000 | 0.0001 | forbidden |
| 5.183 | V5 (Ag d 94%) | C1 (Pb p 39%, F p 22%, Ag s 22% and F s 12%) | 0.0005, 0.0003, 0.0000 | 0.0006 | 0.0004 | 0.0000 | forbidden |
| 5.190 | V6 (Ag d 93%) | C1 (Pb p 39%, F p 22%, Ag s 22% and F s 12%) | 0.0000, 0.0000, 0.0002 | 0.0000 | 0.0000 | 0.0003 | forbidden |
| 5.275 | V7 (Ag d 94%) | C1 (Pb p 39%, F p 22%, Ag s 22% and F s 12%) | 0.0000, 0.0000, 0.0000 | 0.0000 | 0.0000 | 0.0000 | forbidden |
| 5.300 | V8 (Ag d 95%) | C1 (Pb p 39%, F p 22%, Ag s 22% and F s 12%) | 0.0000, 0.0017, 0.0000 | 0.0000 | 0.0023 | 0.0000 | weak |
| 5.327 | V9 (Ag d 96%) | C1 (Pb p 39%, F p 22%, Ag s 22% and F s 12%) | 0.0000, 0.0010, 0.0000 | 0.0000 | 0.0014 | 0.0000 | weak |
| 5.356 | V3 (Ag d 91%) | C2 (Pb p 42%, F p 22%, Ag s 22% and F s 10%) | 0.0000, 0.0000, 0.0003 | 0.0000 | 0.0000 | 0.0004 | forbidden |

At Γ:

| ΔE (eV) | From | To | r² along x, y, z (Å²) | f along x | f along y | f along z | Kind |
| --- | --- | --- | --- | --- | --- | --- | --- |
| 4.911 | V1 (Ag d 87% and F p 12%) | C1 (Ag s 48%, F p 22% and F s 15%) | 0.0000, 0.0000, 0.0006 | 0.0000 | 0.0000 | 0.0007 | forbidden |
| 4.932 | V2 (Ag d 88% and F p 11%) | C1 (Ag s 48%, F p 22% and F s 15%) | 0.0000, 0.0002, 0.0000 | 0.0000 | 0.0003 | 0.0000 | forbidden |
| 5.260 | V3 (Ag d 91%) | C1 (Ag s 48%, F p 22% and F s 15%) | 0.0000, 0.0000, 0.0015 | 0.0000 | 0.0000 | 0.0021 | weak |
| 5.278 | V4 (Ag d 91%) | C1 (Ag s 48%, F p 22% and F s 15%) | 0.0001, 0.0015, 0.0000 | 0.0001 | 0.0022 | 0.0000 | weak |
| 5.345 | V5 (Ag d 93%) | C1 (Ag s 48%, F p 22% and F s 15%) | 0.0002, 0.0021, 0.0000 | 0.0002 | 0.0029 | 0.0000 | weak |
| 5.357 | V6 (Ag d 93%) | C1 (Ag s 48%, F p 22% and F s 15%) | 0.0000, 0.0000, 0.0021 | 0.0000 | 0.0000 | 0.0029 | weak |
| 5.448 | V7 (Ag d 94%) | C1 (Ag s 48%, F p 22% and F s 15%) | 0.0000, 0.0005, 0.0000 | 0.0001 | 0.0007 | 0.0000 | forbidden |
| 5.465 | V8 (Ag d 95%) | C1 (Ag s 48%, F p 22% and F s 15%) | 0.0000, 0.0000, 0.0002 | 0.0000 | 0.0000 | 0.0003 | forbidden |
| 5.506 | V9 (Ag d 97%) | C1 (Ag s 48%, F p 22% and F s 15%) | 0.0001, 0.0001, 0.0000 | 0.0001 | 0.0001 | 0.0000 | forbidden |
| 5.522 | V1 (Ag d 87% and F p 12%) | C2 (Pb p 34%, Ag s 29% and F p 23%) | 0.0001, 0.0017, 0.0000 | 0.0001 | 0.0024 | 0.0000 | weak |
| 5.543 | V2 (Ag d 88% and F p 11%) | C2 (Pb p 34%, Ag s 29% and F p 23%) | 0.0000, 0.0000, 0.0007 | 0.0000 | 0.0000 | 0.0010 | forbidden |
| 5.545 | V10 (Ag d 97%) | C1 (Ag s 48%, F p 22% and F s 15%) | 0.0000, 0.0000, 0.0007 | 0.0000 | 0.0000 | 0.0011 | weak |

The lowest transition, at (0, 0.5, 0), goes from Ag d 85% and F p 14% to Pb p 39%, F p 22%, Ag s 22% and F s 12%. It is forbidden. None of the transitions listed is allowed.

#### The spectrum

These are rows of VASP's imaginary part, every 0.1 eV and then every 0.5, on the 4×4×3 mesh, from just under the gap, before any shift.

```
  frequency dependent IMAGINARY DIELECTRIC FUNCTION (independent particle, no local field effects) density-density
     E(ev)      X         Y         Z        XY        YZ        ZX
    4.400000    0.000000    0.000000    0.000000    0.000000    0.000000    0.000000
    4.500000    0.000000    0.000000    0.000000    0.000000    0.000000    0.000000
    4.600000    0.000000    0.000000    0.000000    0.000000    0.000000    0.000000
    4.700000    0.000018    0.000063    0.000009   -0.000010   -0.000003   -0.000001
    4.800000    0.001795    0.004641    0.003421   -0.001164    0.000012    0.000112
    4.900000    0.017487    0.030734    0.018550   -0.011490    0.000610   -0.000654
    5.000000    0.011706    0.027825    0.016845   -0.008746   -0.001087    0.000809
    5.100000    0.006188    0.047058    0.005205   -0.008652    0.000163    0.000053
    5.200000    0.042625    0.079746    0.034465   -0.019787    0.000738    0.000632
    5.300000    0.070536    0.079940    0.076155   -0.020499   -0.000449   -0.001157
    5.400000    0.043639    0.077954    0.048159    0.007803   -0.001062    0.000500
    5.500000    0.041375    0.075110    0.052459    0.017589   -0.000410   -0.000800
    5.600000    0.072339    0.139298    0.124718    0.001476    0.001140    0.000557
    5.700000    0.107133    0.177576    0.141453    0.029343    0.002667   -0.001695
    5.800000    0.059733    0.079115    0.050269    0.037067   -0.001775   -0.000682
    5.900000    0.045693    0.053420    0.039042    0.009996    0.000508   -0.000035
    6.000000    0.127997    0.162023    0.161873    0.019874    0.000323   -0.000830
    6.100000    0.129727    0.150537    0.179223    0.029098    0.001760   -0.000903
    6.200000    0.162064    0.131279    0.125926    0.079989    0.000310    0.002206
    6.300000    0.147635    0.107062    0.080952    0.038140   -0.001829   -0.002987
    6.400000    0.158311    0.090381    0.203978    0.000369    0.000090   -0.002588
    6.500000    0.154789    0.153137    0.183664    0.042886    0.001313    0.005156
    6.600000    0.044636    0.090426    0.028858    0.036417   -0.000166    0.000236
    6.700000    0.016168    0.031265    0.022304    0.008290   -0.000934    0.000012
    6.800000    0.115293    0.070877    0.057066   -0.037256    0.000875    0.000097
    6.900000    0.028280    0.038944    0.036678   -0.013236   -0.001176    0.000818
    7.000000    0.019683    0.029684    0.027681    0.008858    0.000502   -0.000674
    7.100000    0.192420    0.869120    0.069452    0.082860   -0.001289   -0.004230
    7.200000    1.541432    1.465020    0.408090   -0.050215    0.012229   -0.003688
    7.300000    0.834347    0.870949    0.471568   -0.514857    0.002677    0.014987
    7.400000    0.190508    1.047737    0.241716    0.074397   -0.001168    0.001721
    7.500000    0.588601    1.530199    0.634461   -0.006719   -0.026896   -0.008707
    7.600000    0.481916    1.099457    0.594880    0.025198   -0.005678    0.017141
    7.700000    0.348037    0.583217    0.353382    0.108188    0.027245   -0.002305
    7.800000    1.737302    1.429802    0.457884    0.117939   -0.002868   -0.002795
    7.900000    3.170625    2.904211    0.742605   -0.461089    0.014139    0.001016
    8.000000    3.204195    2.956870    1.015662   -0.126976    0.022548    0.003452
    8.100000    2.802276    2.211404    1.354570   -0.282800    0.007054    0.008556
    8.200000    1.869638    1.541453    1.270296    0.066788    0.000587   -0.012743
    8.300000    5.144388    3.286982    2.874471    0.668614    0.007836   -0.015498
    8.400000    3.083276    2.815145    2.464764    0.147981   -0.008302   -0.004669
    8.500000    1.287070    1.437984    1.150163    0.173799    0.002634   -0.014077
    8.600000    1.241781    1.399195    0.909647    0.206928    0.001453    0.004296
    8.700000    1.938431    2.122211    6.160620    0.365442    0.025306   -0.002165
    8.800000    1.864722    2.069430    9.529655    0.347820    0.023433    0.030952
    8.900000    1.443818    1.539738    2.268196    0.074342   -0.009864    0.004072
    9.000000    1.131083    1.594276    1.194496   -0.016580    0.011604    0.009111
    9.100000    1.907415    2.095757    1.690691    0.244564    0.000807   -0.003987
    9.200000    2.255964    2.073468    2.596275   -0.033120   -0.002792   -0.004934
    9.300000    1.719677    1.548800    2.187371    0.161819    0.002866    0.000589
    9.400000    1.549936    1.782577    2.077325    0.149636    0.019158    0.023597
    9.500000    1.575001    2.008368    1.974257   -0.082980   -0.027718    0.013451
    9.600000    1.577092    1.845333    1.843749   -0.111339   -0.013062   -0.001704
    9.700000    1.729706    1.611766    1.298818    0.070616    0.001985    0.004221
    9.800000    1.467654    1.425592    0.990174    0.317209    0.007529   -0.006043
    9.900000    1.342624    1.721849    1.169382    0.169941    0.009980    0.006156
   10.000000    1.433316    1.644273    1.337074    0.022891   -0.013246    0.008774
   10.100000    1.432972    1.395801    1.365559    0.165749    0.000375   -0.015530
   10.200000    1.411920    1.264434    1.405619    0.397931   -0.009478   -0.011228
   10.300000    0.951932    0.990172    1.160643    0.053349    0.002020   -0.001196
   10.400000    1.004549    0.779314    0.836956   -0.181698   -0.004382    0.000264
   10.500000    1.102847    0.870464    0.939174   -0.049359   -0.002808    0.013096
   10.600000    1.315350    1.097633    1.035053    0.156791    0.001849   -0.003551
   10.700000    1.047798    1.049705    0.962274    0.047991   -0.009377    0.002578
   10.800000    0.802257    0.751476    0.674589    0.167327   -0.001655   -0.005815
   10.900000    0.726517    0.597346    0.589222    0.152490    0.008487    0.003552
   11.000000    0.826230    0.674957    0.644725    0.020363    0.007237    0.006127
   11.100000    1.047747    0.971784    0.829832   -0.130591    0.001709    0.002616
   11.200000    1.260538    0.902719    0.626103   -0.068326   -0.042229    0.023897
   11.300000    1.414271    0.809491    0.631198   -0.085366    0.000317    0.001676
   11.400000    0.569673    0.563595    0.387498   -0.092810   -0.000603   -0.005933
   11.500000    0.523900    0.543532    0.418829   -0.089505   -0.000858   -0.008812
   11.600000    0.629656    0.442924    0.485921   -0.133492   -0.005988    0.001717
   11.700000    0.472942    0.469719    0.515667   -0.061971   -0.008207    0.006080
   11.800000    0.451849    0.386242    0.706544   -0.026244    0.000719   -0.000557
   11.900000    0.567779    0.386272    1.381086   -0.032708   -0.001166    0.000473
   12.000000    0.898460    0.552797    1.896666   -0.062130   -0.004205   -0.000125
   12.100000    0.797356    0.724034    1.935023   -0.039334   -0.000577    0.006674
   12.200000    0.746420    0.845641    0.908388   -0.095112    0.001292    0.005767
   12.300000    0.734172    0.895914    0.882967   -0.077573    0.010198   -0.002461
   12.400000    0.746328    0.691441    0.782715   -0.015679    0.001242   -0.003693
   12.500000    0.819517    0.743965    0.729640    0.009994    0.002894    0.005472
   12.600000    0.864742    0.861456    0.816021   -0.028541   -0.002936    0.000002
   12.700000    1.031002    0.984328    0.872908   -0.118094    0.000695   -0.000407
   12.800000    1.150595    1.118670    0.838485   -0.109278   -0.004459   -0.005970
   12.900000    1.114318    1.047634    0.856000   -0.057860   -0.000485    0.004717
   13.000000    0.977329    1.014225    0.730502   -0.017086    0.001524    0.005433
   13.100000    1.305861    1.189879    0.874016    0.067257    0.006251   -0.002900
   13.200000    1.156356    0.985118    0.914920    0.092549    0.000213   -0.000084
   13.300000    0.998229    0.869080    0.849548    0.072069   -0.003441    0.002981
   13.400000    0.773207    0.736446    0.807842    0.103418   -0.005174   -0.008212
   13.500000    0.754908    0.819394    0.869760    0.019341   -0.002369    0.000912
   13.600000    0.785687    0.768770    0.840165    0.001179   -0.006267    0.001483
   13.700000    0.783822    0.700372    0.689747   -0.013052    0.002240   -0.004093
   13.800000    0.691430    0.722945    0.653368    0.003756    0.003978    0.002377
   13.900000    0.693893    0.966409    0.711705   -0.007352   -0.001048   -0.003170
   14.000000    0.760549    0.826490    0.684566    0.019811   -0.000907   -0.001314
   14.100000    0.705818    0.717295    0.648909   -0.040242   -0.005565   -0.001958
   14.200000    0.666964    0.698869    0.554700   -0.051866    0.000038    0.005769
   14.300000    0.707999    0.763300    0.687488   -0.093254    0.003553    0.000342
   14.400000    0.673578    0.766520    0.780090   -0.033903    0.000587    0.004142
   14.500000    0.765720    0.829528    0.741182    0.004802   -0.002034   -0.005760
   14.600000    0.705458    0.908416    0.795645   -0.067184   -0.001540   -0.004455
   15.000000    0.740494    0.751663    0.734404   -0.068023    0.003141   -0.002408
   15.500000    1.041670    0.977917    1.078730   -0.082521   -0.002500    0.000182
   16.000000    1.086464    1.321035    1.257412   -0.028018    0.011268   -0.003129
   16.500000    1.391178    1.446145    1.269308   -0.119380    0.000165    0.000853
   17.000000    1.403606    1.524372    1.506909   -0.050098   -0.004968    0.010227
   17.500000    1.518024    1.505192    1.798879    0.152204   -0.003807   -0.007894
   18.000000    1.490903    1.523850    1.566206    0.138487   -0.006231   -0.007777
   18.500000    1.777650    1.628179    1.711058    0.122624    0.002126   -0.002646
   19.000000    1.623729    1.617498    1.618877   -0.035897   -0.009102    0.002585
   19.500000    1.590589    1.415617    1.432174    0.056773   -0.000654    0.005727
   20.000000    1.404551    1.380323    1.370856   -0.089127   -0.004933    0.006553
   20.500000    1.575821    1.417587    1.561444    0.018122    0.007658   -0.000449
   21.000000    1.690048    1.572557    1.578917    0.004046   -0.001770   -0.005043
   21.500000    1.321619    1.292428    1.358382   -0.040226    0.000171    0.007910
   22.000000    1.942955    1.950413    1.788519   -0.004631    0.013840    0.005941
   22.500000    2.093020    1.930036    2.288270   -0.132945    0.023790   -0.009377
   23.000000    1.108132    1.121140    1.091786    0.000221   -0.000257    0.002815
```

Every transition under 30 eV was moved up by the 1.609 eV that brings the gap to HSE06's, with its dipole kept, and ε₁ was found again. That takes the mean static permittivity from 2.19 to 2.06, with principal values from 2.05 to 2.06.

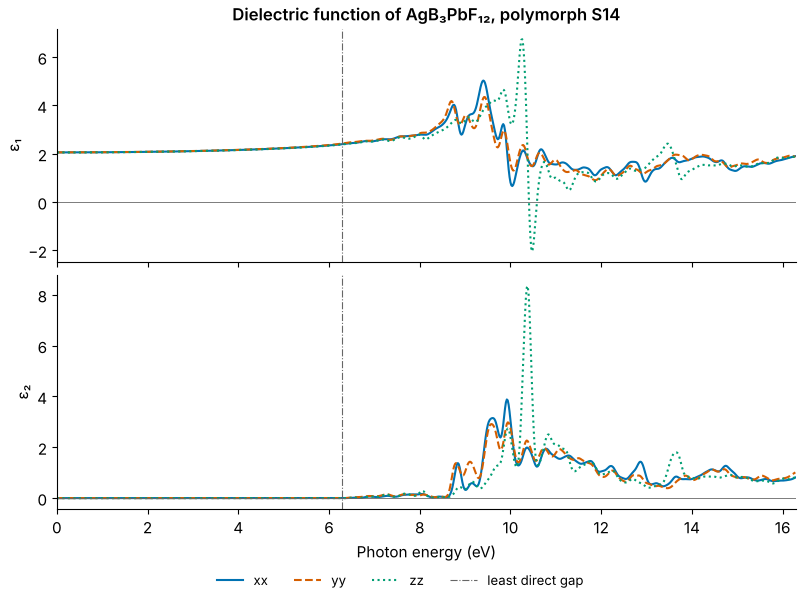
The real (top) and imaginary (bottom) diagonal parts of the dielectric tensor from independent transitions in r²SCAN+rVV10, moved up by 1.61 eV to HSE06's gap, smoothed by 0.05 eV.

The table gives the tensor that results, in the axes above, each value as a mean over 0.02 eV. The complex index is n + ik = √ε, the absorption coefficient is α = 4πk/λ, and the reflectance face on is |(√ε − 1)/(√ε + 1)|². In the table n, k and α are those of the mean of the tensor's diagonal, and R is the mean over its three principal polarisations.

| Energy (eV) | ε₁ xx | ε₁ yy | ε₁ zz | ε₁ xy | ε₁ xz | ε₁ yz | ε₂ xx | ε₂ yy | ε₂ zz | ε₂ xy | ε₂ xz | ε₂ yz | n | k | α (1/µm) | R (%) |
| --- | --- | --- | --- | --- | --- | --- | --- | --- | --- | --- | --- | --- | --- | --- | --- | --- |
| 0.0 | 2.06 | 2.06 | 2.06 | 0.01 | 0.00 | 0.00 | 0.00 | 0.00 | 0.00 | 0.00 | 0.00 | 0.00 | 1.434 | 0.000 | 0.00 | 3.2 |
| 0.5 | 2.06 | 2.06 | 2.06 | 0.01 | 0.00 | 0.00 | 0.00 | 0.00 | 0.00 | 0.00 | 0.00 | 0.00 | 1.435 | 0.000 | 0.00 | 3.2 |
| 1.0 | 2.06 | 2.06 | 2.06 | 0.01 | 0.00 | 0.00 | 0.00 | 0.00 | 0.00 | 0.00 | 0.00 | 0.00 | 1.436 | 0.000 | 0.00 | 3.2 |
| 1.5 | 2.07 | 2.07 | 2.07 | 0.01 | 0.00 | 0.00 | 0.00 | 0.00 | 0.00 | 0.00 | 0.00 | 0.00 | 1.439 | 0.000 | 0.00 | 3.2 |
| 2.0 | 2.08 | 2.08 | 2.08 | 0.01 | 0.00 | 0.00 | 0.00 | 0.00 | 0.00 | 0.00 | 0.00 | 0.00 | 1.442 | 0.000 | 0.00 | 3.3 |
| 2.5 | 2.09 | 2.10 | 2.09 | 0.01 | 0.00 | 0.00 | 0.00 | 0.00 | 0.00 | 0.00 | 0.00 | 0.00 | 1.447 | 0.000 | 0.00 | 3.3 |
| 3.0 | 2.11 | 2.11 | 2.11 | 0.01 | 0.00 | 0.00 | 0.00 | 0.00 | 0.00 | 0.00 | 0.00 | 0.00 | 1.453 | 0.000 | 0.00 | 3.4 |
| 3.5 | 2.13 | 2.14 | 2.13 | 0.01 | 0.00 | 0.00 | 0.00 | 0.00 | 0.00 | 0.00 | 0.00 | 0.00 | 1.460 | 0.000 | 0.00 | 3.5 |
| 4.0 | 2.16 | 2.16 | 2.15 | 0.01 | 0.00 | 0.00 | 0.00 | 0.00 | 0.00 | 0.00 | 0.00 | 0.00 | 1.469 | 0.000 | 0.00 | 3.6 |
| 4.5 | 2.19 | 2.20 | 2.18 | 0.01 | 0.00 | 0.00 | 0.00 | 0.00 | 0.00 | 0.00 | 0.00 | 0.00 | 1.480 | 0.000 | 0.00 | 3.7 |
| 5.0 | 2.23 | 2.24 | 2.22 | 0.01 | 0.00 | 0.00 | 0.00 | 0.00 | 0.00 | 0.00 | 0.00 | 0.00 | 1.493 | 0.000 | 0.00 | 3.9 |
| 5.3 | 2.26 | 2.27 | 2.25 | 0.01 | 0.00 | 0.00 | 0.00 | 0.00 | 0.00 | 0.00 | 0.00 | 0.00 | 1.503 | 0.000 | 0.00 | 4.0 |
| 5.4 | 2.27 | 2.28 | 2.26 | 0.01 | 0.00 | 0.00 | 0.00 | 0.00 | 0.00 | 0.00 | 0.00 | 0.00 | 1.507 | 0.000 | 0.00 | 4.1 |
| 5.5 | 2.28 | 2.29 | 2.27 | 0.01 | 0.00 | 0.00 | 0.00 | 0.00 | 0.00 | 0.00 | 0.00 | 0.00 | 1.510 | 0.000 | 0.00 | 4.1 |
| 5.6 | 2.29 | 2.30 | 2.28 | 0.01 | 0.00 | 0.00 | 0.00 | 0.00 | 0.00 | 0.00 | 0.00 | 0.00 | 1.514 | 0.000 | 0.00 | 4.2 |
| 5.7 | 2.30 | 2.32 | 2.30 | 0.01 | 0.00 | 0.00 | 0.00 | 0.00 | 0.00 | 0.00 | 0.00 | 0.00 | 1.518 | 0.000 | 0.00 | 4.2 |
| 5.8 | 2.32 | 2.33 | 2.31 | 0.01 | 0.00 | 0.00 | 0.00 | 0.00 | 0.00 | 0.00 | 0.00 | 0.00 | 1.523 | 0.000 | 0.00 | 4.3 |
| 5.9 | 2.33 | 2.35 | 2.32 | 0.01 | 0.00 | 0.00 | 0.00 | 0.00 | 0.00 | 0.00 | 0.00 | 0.00 | 1.527 | 0.000 | 0.00 | 4.4 |
| 6.0 | 2.35 | 2.36 | 2.34 | 0.01 | 0.00 | 0.00 | 0.00 | 0.00 | 0.00 | 0.00 | 0.00 | 0.00 | 1.532 | 0.000 | 0.00 | 4.4 |
| 6.1 | 2.36 | 2.38 | 2.35 | 0.01 | 0.00 | 0.00 | 0.00 | 0.00 | 0.00 | 0.00 | 0.00 | 0.00 | 1.538 | 0.000 | 0.00 | 4.5 |
| 6.2 | 2.38 | 2.40 | 2.37 | 0.01 | 0.00 | 0.00 | 0.00 | 0.00 | 0.00 | 0.00 | 0.00 | 0.00 | 1.544 | 0.000 | 0.00 | 4.6 |
| 6.3 | 2.40 | 2.42 | 2.39 | 0.01 | 0.00 | 0.00 | 0.00 | 0.00 | 0.00 | 0.00 | 0.00 | 0.00 | 1.550 | 0.000 | 0.00 | 4.7 |
| 6.4 | 2.42 | 2.46 | 2.41 | 0.01 | 0.00 | 0.00 | 0.00 | 0.00 | 0.00 | 0.00 | 0.00 | 0.00 | 1.559 | 0.001 | 0.05 | 4.8 |
| 6.5 | 2.44 | 2.48 | 2.43 | 0.01 | 0.00 | 0.00 | 0.02 | 0.03 | 0.02 | -0.01 | 0.00 | 0.00 | 1.566 | 0.007 | 0.44 | 4.9 |
| 6.6 | 2.45 | 2.49 | 2.44 | 0.02 | 0.00 | 0.00 | 0.01 | 0.03 | 0.02 | -0.01 | 0.00 | 0.00 | 1.568 | 0.007 | 0.48 | 4.9 |
| 6.7 | 2.49 | 2.52 | 2.47 | 0.01 | 0.00 | 0.00 | 0.01 | 0.05 | 0.01 | -0.01 | 0.00 | 0.00 | 1.579 | 0.006 | 0.41 | 5.0 |
| 6.8 | 2.53 | 2.55 | 2.52 | 0.02 | 0.00 | 0.00 | 0.04 | 0.08 | 0.03 | -0.02 | 0.00 | 0.00 | 1.591 | 0.015 | 1.04 | 5.2 |
| 6.9 | 2.51 | 2.53 | 2.51 | 0.04 | 0.00 | 0.00 | 0.08 | 0.09 | 0.08 | -0.02 | 0.00 | 0.00 | 1.586 | 0.025 | 1.77 | 5.1 |
| 7.0 | 2.52 | 2.56 | 2.51 | 0.05 | 0.00 | 0.00 | 0.04 | 0.07 | 0.05 | 0.01 | 0.00 | 0.00 | 1.591 | 0.018 | 1.24 | 5.2 |
| 7.1 | 2.57 | 2.60 | 2.57 | 0.03 | 0.00 | 0.00 | 0.04 | 0.07 | 0.05 | 0.02 | 0.00 | 0.00 | 1.607 | 0.017 | 1.22 | 5.4 |
| 7.2 | 2.61 | 2.63 | 2.61 | 0.03 | 0.00 | 0.00 | 0.07 | 0.13 | 0.12 | 0.00 | 0.00 | 0.00 | 1.617 | 0.033 | 2.39 | 5.6 |
| 7.3 | 2.60 | 2.58 | 2.53 | 0.04 | 0.00 | 0.00 | 0.10 | 0.17 | 0.15 | 0.02 | 0.00 | 0.00 | 1.604 | 0.043 | 3.18 | 5.4 |
| 7.4 | 2.61 | 2.58 | 2.54 | 0.02 | 0.00 | 0.00 | 0.06 | 0.08 | 0.06 | 0.03 | 0.00 | 0.00 | 1.605 | 0.021 | 1.55 | 5.4 |
| 7.5 | 2.68 | 2.68 | 2.65 | 0.01 | 0.00 | 0.00 | 0.04 | 0.05 | 0.04 | 0.01 | 0.00 | 0.00 | 1.634 | 0.014 | 1.05 | 5.8 |
| 7.6 | 2.72 | 2.73 | 2.70 | 0.03 | 0.00 | 0.00 | 0.12 | 0.15 | 0.15 | 0.02 | 0.00 | 0.00 | 1.649 | 0.044 | 3.36 | 6.0 |
| 7.7 | 2.72 | 2.68 | 2.63 | 0.04 | 0.00 | 0.00 | 0.13 | 0.16 | 0.19 | 0.03 | 0.00 | 0.00 | 1.636 | 0.049 | 3.83 | 5.9 |
| 7.8 | 2.74 | 2.75 | 2.61 | 0.03 | 0.00 | 0.00 | 0.15 | 0.12 | 0.13 | 0.07 | 0.00 | 0.00 | 1.644 | 0.042 | 3.28 | 6.0 |
| 7.9 | 2.75 | 2.73 | 2.72 | -0.05 | 0.00 | 0.00 | 0.15 | 0.12 | 0.07 | 0.05 | 0.00 | 0.00 | 1.654 | 0.035 | 2.80 | 6.1 |
| 8.0 | 2.81 | 2.87 | 2.84 | 0.00 | 0.01 | 0.00 | 0.16 | 0.09 | 0.19 | 0.00 | 0.00 | 0.00 | 1.686 | 0.043 | 3.46 | 6.5 |
| 8.1 | 2.80 | 2.86 | 2.47 | 0.02 | 0.00 | 0.00 | 0.15 | 0.16 | 0.26 | 0.04 | 0.01 | 0.00 | 1.646 | 0.058 | 4.74 | 6.0 |
| 8.2 | 2.82 | 2.91 | 2.68 | -0.03 | 0.00 | 0.00 | 0.05 | 0.09 | 0.03 | 0.04 | 0.00 | 0.00 | 1.674 | 0.017 | 1.43 | 6.4 |
| 8.3 | 2.96 | 3.02 | 2.80 | -0.05 | 0.00 | 0.00 | 0.02 | 0.04 | 0.02 | 0.01 | 0.00 | 0.00 | 1.710 | 0.008 | 0.65 | 6.9 |
| 8.4 | 3.09 | 3.20 | 2.89 | -0.03 | 0.00 | 0.00 | 0.10 | 0.05 | 0.04 | -0.03 | 0.00 | 0.00 | 1.749 | 0.019 | 1.58 | 7.4 |
| 8.5 | 3.19 | 3.33 | 2.97 | -0.01 | 0.00 | 0.00 | 0.04 | 0.06 | 0.04 | -0.02 | 0.00 | 0.00 | 1.778 | 0.013 | 1.13 | 7.8 |
| 8.6 | 3.41 | 3.67 | 3.08 | 0.01 | 0.00 | 0.00 | 0.02 | 0.02 | 0.03 | 0.01 | 0.00 | 0.00 | 1.841 | 0.007 | 0.59 | 8.7 |
| 8.7 | 3.91 | 4.49 | 3.26 | -0.04 | -0.01 | 0.00 | 0.15 | 0.71 | 0.07 | 0.07 | 0.00 | 0.00 | 1.973 | 0.078 | 6.89 | 10.8 |
| 8.8 | 4.16 | 3.43 | 3.47 | -0.30 | 0.02 | 0.02 | 1.37 | 1.56 | 0.37 | -0.02 | -0.01 | 0.01 | 1.941 | 0.283 | 25.23 | 11.2 |
| 8.9 | 2.42 | 3.02 | 3.23 | 0.23 | 0.00 | -0.01 | 1.03 | 0.95 | 0.49 | -0.56 | 0.02 | 0.00 | 1.717 | 0.240 | 21.61 | 8.1 |
| 9.0 | 3.23 | 3.78 | 3.35 | 0.19 | 0.00 | -0.01 | 0.19 | 0.97 | 0.25 | 0.07 | 0.00 | 0.00 | 1.862 | 0.126 | 11.49 | 9.3 |
| 9.1 | 3.68 | 3.34 | 3.57 | 0.11 | -0.01 | -0.01 | 0.56 | 1.53 | 0.59 | -0.01 | -0.01 | -0.02 | 1.893 | 0.236 | 21.80 | 10.4 |
| 9.2 | 3.60 | 2.93 | 3.22 | 0.10 | 0.00 | 0.04 | 0.54 | 1.19 | 0.66 | 0.03 | 0.01 | -0.02 | 1.817 | 0.219 | 20.44 | 9.1 |
| 9.3 | 4.33 | 3.47 | 3.44 | 0.07 | -0.01 | 0.00 | 0.36 | 0.61 | 0.36 | 0.11 | 0.00 | 0.03 | 1.939 | 0.115 | 10.79 | 10.3 |
| 9.4 | 5.22 | 4.47 | 3.85 | -0.22 | 0.00 | -0.01 | 1.62 | 1.31 | 0.43 | 0.15 | 0.00 | 0.00 | 2.141 | 0.262 | 24.93 | 13.8 |
| 9.5 | 4.39 | 4.10 | 4.00 | -0.09 | 0.00 | 0.01 | 3.14 | 2.82 | 0.73 | -0.44 | 0.00 | 0.01 | 2.107 | 0.529 | 50.95 | 15.5 |
| 9.6 | 3.44 | 2.96 | 4.26 | 0.28 | 0.00 | -0.01 | 3.14 | 2.92 | 0.96 | -0.17 | 0.00 | 0.02 | 1.976 | 0.592 | 57.56 | 15.1 |
| 9.7 | 2.33 | 1.98 | 4.10 | 0.24 | -0.01 | -0.01 | 3.01 | 2.45 | 1.36 | -0.22 | 0.01 | 0.01 | 1.791 | 0.635 | 62.43 | 13.8 |
| 9.8 | 2.97 | 2.72 | 4.55 | 0.61 | -0.02 | 0.00 | 1.97 | 1.58 | 1.25 | 0.02 | -0.01 | -0.01 | 1.895 | 0.422 | 41.88 | 11.8 |
| 9.9 | 3.14 | 3.07 | 4.53 | 0.28 | 0.06 | -0.03 | 4.57 | 3.07 | 2.77 | 0.62 | -0.03 | 0.01 | 2.069 | 0.839 | 84.15 | 18.5 |
| 10.0 | 0.58 | 1.52 | 2.94 | -0.03 | 0.01 | 0.02 | 3.11 | 2.82 | 2.59 | 0.16 | -0.01 | -0.01 | 1.578 | 0.900 | 91.21 | 16.7 |
| 10.1 | 0.93 | 1.16 | 3.60 | 0.17 | -0.02 | 0.00 | 1.36 | 1.58 | 1.22 | 0.15 | -0.01 | 0.00 | 1.458 | 0.476 | 48.74 | 9.1 |
| 10.2 | 1.87 | 2.18 | 5.95 | 0.06 | 0.02 | 0.00 | 1.23 | 1.36 | 0.93 | 0.21 | 0.00 | 0.00 | 1.853 | 0.317 | 32.75 | 10.4 |
| 10.3 | 2.39 | 2.62 | 6.15 | 0.25 | 0.01 | -0.01 | 1.81 | 1.98 | 6.53 | 0.30 | -0.01 | 0.02 | 2.097 | 0.821 | 85.66 | 16.5 |
| 10.4 | 1.62 | 1.50 | -0.37 | -0.20 | -0.02 | 0.01 | 1.90 | 2.18 | 9.84 | 0.35 | 0.04 | 0.03 | 1.680 | 1.381 | 145.58 | 21.6 |
| 10.5 | 1.33 | 1.37 | -2.24 | -0.40 | 0.00 | 0.02 | 1.58 | 1.63 | 2.52 | 0.11 | 0.00 | -0.01 | 1.016 | 0.939 | 99.88 | 22.1 |
| 10.6 | 1.98 | 2.08 | 0.65 | -0.05 | 0.00 | 0.01 | 1.10 | 1.50 | 1.15 | -0.05 | 0.01 | 0.01 | 1.337 | 0.467 | 50.16 | 7.1 |
| 10.7 | 2.22 | 1.97 | 1.63 | -0.06 | 0.00 | -0.01 | 1.86 | 2.02 | 1.66 | 0.20 | 0.00 | 0.00 | 1.519 | 0.608 | 65.94 | 9.6 |
| 10.8 | 1.82 | 1.55 | 1.67 | -0.02 | -0.01 | 0.00 | 2.12 | 1.97 | 2.56 | -0.07 | 0.01 | -0.01 | 1.493 | 0.742 | 81.23 | 11.7 |
| 10.9 | 1.60 | 1.61 | 0.80 | 0.10 | 0.00 | 0.02 | 1.72 | 1.56 | 2.31 | 0.14 | 0.00 | -0.01 | 1.347 | 0.692 | 76.45 | 10.5 |
| 11.0 | 1.56 | 1.84 | 1.15 | -0.20 | 0.01 | -0.01 | 1.57 | 1.75 | 2.07 | 0.17 | 0.01 | 0.02 | 1.390 | 0.647 | 72.09 | 9.6 |
| 11.1 | 1.64 | 1.37 | 0.83 | -0.12 | 0.00 | 0.01 | 1.52 | 2.03 | 1.97 | -0.11 | 0.01 | -0.02 | 1.326 | 0.693 | 77.97 | 10.3 |
| 11.2 | 1.61 | 1.21 | 0.91 | 0.03 | -0.01 | -0.02 | 1.61 | 1.81 | 1.84 | -0.14 | 0.01 | 0.01 | 1.303 | 0.673 | 76.40 | 9.7 |
| 11.3 | 1.48 | 1.30 | 0.36 | 0.23 | 0.00 | 0.00 | 1.73 | 1.57 | 1.39 | 0.04 | 0.00 | 0.00 | 1.210 | 0.645 | 73.91 | 9.9 |
| 11.4 | 1.33 | 1.31 | 0.96 | 0.11 | 0.00 | -0.01 | 1.47 | 1.43 | 0.94 | 0.30 | -0.01 | 0.01 | 1.215 | 0.527 | 60.92 | 6.3 |
| 11.5 | 1.32 | 1.30 | 1.21 | -0.12 | 0.00 | -0.01 | 1.35 | 1.65 | 1.14 | 0.20 | 0.00 | 0.00 | 1.255 | 0.550 | 64.08 | 6.9 |
| 11.6 | 1.49 | 1.21 | 1.24 | -0.02 | 0.00 | 0.01 | 1.38 | 1.51 | 1.31 | 0.04 | 0.01 | -0.01 | 1.271 | 0.550 | 64.69 | 6.9 |
| 11.7 | 1.41 | 1.10 | 1.27 | 0.15 | 0.00 | 0.00 | 1.41 | 1.38 | 1.34 | 0.12 | -0.01 | 0.00 | 1.250 | 0.549 | 65.15 | 6.9 |
| 11.8 | 1.12 | 0.90 | 0.87 | -0.15 | 0.00 | 0.00 | 1.52 | 1.35 | 1.51 | 0.44 | -0.01 | 0.00 | 1.165 | 0.627 | 74.93 | 8.4 |
| 11.9 | 1.07 | 0.86 | 0.81 | -0.44 | 0.00 | 0.00 | 1.00 | 1.02 | 1.19 | 0.12 | 0.00 | 0.00 | 1.077 | 0.497 | 59.89 | 6.5 |
| 12.0 | 1.38 | 1.10 | 1.13 | -0.21 | 0.00 | 0.00 | 1.04 | 0.82 | 0.85 | -0.17 | 0.00 | 0.00 | 1.165 | 0.388 | 47.16 | 3.8 |
| 12.1 | 1.46 | 1.32 | 1.21 | 0.04 | 0.01 | 0.00 | 1.06 | 0.84 | 0.92 | -0.06 | 0.01 | 0.00 | 1.216 | 0.387 | 47.52 | 3.9 |
| 12.2 | 1.35 | 1.38 | 1.22 | -0.03 | 0.00 | 0.01 | 1.33 | 1.07 | 0.99 | 0.16 | 0.00 | 0.00 | 1.236 | 0.457 | 56.52 | 5.1 |
| 12.3 | 1.00 | 1.04 | 0.92 | -0.06 | -0.01 | -0.01 | 1.17 | 1.08 | 1.04 | 0.07 | 0.01 | 0.00 | 1.110 | 0.494 | 61.52 | 5.5 |
| 12.4 | 1.22 | 1.13 | 1.00 | -0.08 | 0.00 | 0.00 | 0.81 | 0.75 | 0.69 | 0.16 | 0.00 | 0.00 | 1.110 | 0.338 | 42.50 | 2.9 |
| 12.5 | 1.35 | 1.24 | 1.17 | -0.22 | 0.00 | 0.00 | 0.74 | 0.64 | 0.64 | 0.16 | 0.00 | 0.01 | 1.156 | 0.292 | 37.00 | 2.5 |
| 12.6 | 1.68 | 1.56 | 1.43 | -0.33 | 0.00 | -0.01 | 0.77 | 0.61 | 0.60 | 0.03 | 0.00 | 0.01 | 1.273 | 0.259 | 33.03 | 2.8 |
| 12.7 | 1.69 | 1.47 | 1.33 | -0.21 | 0.00 | 0.01 | 1.00 | 0.94 | 0.80 | -0.13 | 0.00 | 0.00 | 1.274 | 0.359 | 46.26 | 3.9 |
| 12.8 | 1.77 | 1.45 | 1.30 | -0.17 | 0.00 | 0.00 | 1.18 | 0.84 | 0.64 | -0.07 | 0.01 | -0.02 | 1.276 | 0.347 | 44.99 | 3.7 |
| 12.9 | 1.00 | 1.12 | 1.36 | -0.08 | 0.00 | 0.00 | 1.48 | 0.84 | 0.61 | -0.09 | 0.00 | 0.00 | 1.157 | 0.422 | 55.15 | 4.5 |
| 13.0 | 0.73 | 1.28 | 1.45 | -0.08 | -0.01 | 0.00 | 0.63 | 0.56 | 0.41 | -0.09 | -0.01 | 0.00 | 1.100 | 0.242 | 31.83 | 2.1 |
| 13.1 | 1.24 | 1.31 | 1.69 | -0.08 | 0.00 | 0.00 | 0.52 | 0.56 | 0.42 | -0.08 | -0.01 | 0.00 | 1.207 | 0.206 | 27.38 | 1.9 |
| 13.2 | 1.42 | 1.51 | 1.88 | -0.06 | 0.01 | 0.00 | 0.61 | 0.43 | 0.47 | -0.13 | 0.00 | 0.00 | 1.282 | 0.196 | 26.20 | 2.3 |
| 13.3 | 1.39 | 1.49 | 1.90 | 0.02 | 0.00 | 0.00 | 0.48 | 0.49 | 0.55 | -0.07 | 0.00 | 0.00 | 1.278 | 0.198 | 26.72 | 2.3 |
| 13.4 | 1.63 | 1.60 | 2.35 | -0.01 | 0.00 | 0.00 | 0.44 | 0.39 | 0.67 | -0.03 | 0.00 | 0.00 | 1.376 | 0.181 | 24.63 | 3.1 |
| 13.5 | 1.77 | 1.78 | 2.46 | -0.04 | 0.00 | 0.00 | 0.57 | 0.39 | 1.33 | -0.03 | 0.00 | 0.00 | 1.441 | 0.264 | 36.11 | 4.4 |
| 13.6 | 1.90 | 1.98 | 1.91 | -0.04 | 0.00 | 0.00 | 0.85 | 0.53 | 1.86 | -0.06 | 0.00 | -0.01 | 1.438 | 0.375 | 51.63 | 5.8 |
| 13.7 | 1.61 | 1.95 | 1.28 | -0.05 | 0.00 | 0.00 | 0.82 | 0.73 | 1.94 | -0.04 | 0.01 | 0.00 | 1.343 | 0.433 | 60.11 | 6.1 |
| 13.8 | 1.72 | 1.96 | 0.91 | -0.04 | 0.00 | 0.00 | 0.73 | 0.82 | 0.92 | -0.09 | 0.01 | 0.00 | 1.277 | 0.322 | 45.03 | 4.1 |
| 13.9 | 1.71 | 1.71 | 1.28 | 0.05 | 0.00 | 0.01 | 0.74 | 0.90 | 0.87 | -0.09 | 0.00 | 0.01 | 1.293 | 0.324 | 45.64 | 3.7 |
| 14.0 | 1.80 | 1.77 | 1.34 | 0.04 | 0.00 | 0.00 | 0.74 | 0.69 | 0.79 | -0.02 | 0.00 | 0.00 | 1.311 | 0.282 | 39.96 | 3.4 |
| 14.1 | 1.88 | 1.94 | 1.45 | 0.00 | 0.00 | 0.00 | 0.81 | 0.73 | 0.74 | 0.02 | 0.00 | 0.00 | 1.355 | 0.281 | 40.15 | 3.7 |
| 14.2 | 1.88 | 1.97 | 1.56 | -0.05 | 0.00 | -0.01 | 0.86 | 0.85 | 0.79 | -0.01 | 0.00 | 0.00 | 1.376 | 0.303 | 43.66 | 4.1 |
| 14.3 | 1.86 | 1.91 | 1.53 | -0.06 | -0.01 | 0.00 | 1.03 | 0.98 | 0.87 | -0.10 | 0.00 | 0.00 | 1.375 | 0.349 | 50.65 | 4.6 |
| 14.4 | 1.85 | 1.91 | 1.54 | 0.07 | 0.00 | 0.00 | 1.13 | 1.13 | 0.82 | -0.10 | 0.00 | -0.01 | 1.379 | 0.372 | 54.34 | 4.9 |
| 14.5 | 1.68 | 1.66 | 1.48 | 0.07 | 0.00 | 0.00 | 1.12 | 1.09 | 0.87 | -0.04 | 0.01 | 0.00 | 1.325 | 0.387 | 56.89 | 4.6 |
| 14.6 | 1.69 | 1.72 | 1.53 | 0.13 | 0.00 | 0.00 | 0.98 | 1.02 | 0.76 | -0.03 | 0.00 | 0.00 | 1.328 | 0.345 | 51.10 | 4.1 |
| 14.7 | 1.77 | 1.65 | 1.59 | 0.11 | -0.01 | 0.01 | 1.24 | 1.16 | 0.87 | 0.07 | 0.00 | 0.00 | 1.353 | 0.402 | 59.91 | 5.0 |
| 14.8 | 1.37 | 1.36 | 1.63 | -0.01 | 0.00 | -0.01 | 1.16 | 1.00 | 0.89 | 0.09 | 0.00 | 0.00 | 1.270 | 0.401 | 60.11 | 4.5 |
| 14.9 | 1.33 | 1.53 | 1.44 | -0.04 | 0.00 | 0.00 | 1.04 | 0.89 | 0.87 | 0.09 | 0.00 | 0.00 | 1.254 | 0.372 | 56.17 | 3.9 |
| 15.0 | 1.28 | 1.54 | 1.52 | -0.03 | 0.00 | 0.00 | 0.80 | 0.74 | 0.81 | 0.10 | 0.00 | 0.00 | 1.243 | 0.315 | 47.91 | 3.1 |
| 15.1 | 1.45 | 1.61 | 1.51 | -0.13 | 0.01 | 0.00 | 0.76 | 0.81 | 0.87 | 0.03 | 0.00 | 0.00 | 1.274 | 0.319 | 48.81 | 3.4 |
| 15.2 | 1.46 | 1.56 | 1.48 | -0.03 | 0.00 | 0.00 | 0.81 | 0.78 | 0.82 | 0.00 | 0.00 | -0.01 | 1.265 | 0.319 | 49.09 | 3.3 |
| 15.3 | 1.43 | 1.61 | 1.47 | -0.07 | 0.00 | 0.00 | 0.80 | 0.71 | 0.70 | -0.01 | 0.00 | 0.00 | 1.261 | 0.292 | 45.33 | 3.0 |
| 15.4 | 1.53 | 1.73 | 1.55 | -0.04 | 0.00 | 0.00 | 0.68 | 0.72 | 0.65 | 0.00 | 0.00 | 0.00 | 1.293 | 0.265 | 41.43 | 2.9 |
| 15.5 | 1.64 | 1.81 | 1.63 | -0.05 | 0.00 | 0.00 | 0.68 | 0.92 | 0.71 | -0.01 | -0.01 | 0.00 | 1.333 | 0.289 | 45.45 | 3.5 |
| 15.6 | 1.64 | 1.64 | 1.63 | -0.07 | 0.00 | 0.00 | 0.75 | 0.83 | 0.68 | 0.02 | 0.00 | 0.00 | 1.312 | 0.288 | 45.55 | 3.3 |
| 15.7 | 1.56 | 1.60 | 1.58 | -0.09 | 0.00 | 0.00 | 0.72 | 0.74 | 0.66 | -0.04 | 0.00 | 0.00 | 1.286 | 0.275 | 43.75 | 3.0 |
| 15.8 | 1.67 | 1.78 | 1.77 | -0.07 | 0.00 | 0.00 | 0.66 | 0.68 | 0.54 | -0.05 | 0.01 | 0.00 | 1.339 | 0.233 | 37.38 | 3.1 |
| 15.9 | 1.73 | 1.80 | 1.85 | -0.06 | 0.00 | 0.00 | 0.70 | 0.76 | 0.68 | -0.08 | 0.00 | 0.00 | 1.363 | 0.261 | 41.98 | 3.5 |
| 16.0 | 1.76 | 1.82 | 1.83 | 0.03 | -0.01 | 0.00 | 0.67 | 0.77 | 0.78 | -0.05 | 0.00 | 0.00 | 1.370 | 0.270 | 43.81 | 3.7 |
| 16.1 | 1.80 | 1.89 | 1.79 | -0.05 | 0.00 | 0.00 | 0.73 | 0.82 | 0.75 | 0.01 | 0.00 | 0.00 | 1.380 | 0.278 | 45.36 | 3.9 |
| 16.2 | 1.82 | 1.92 | 1.88 | -0.06 | 0.00 | -0.01 | 0.74 | 0.92 | 0.80 | -0.07 | 0.00 | 0.00 | 1.399 | 0.294 | 48.25 | 4.2 |
| 16.5 | 1.87 | 1.77 | 1.87 | 0.01 | 0.00 | 0.00 | 0.89 | 0.88 | 0.94 | -0.06 | 0.00 | -0.01 | 1.392 | 0.324 | 54.18 | 4.4 |
| 17.0 | 1.98 | 1.99 | 2.03 | -0.06 | 0.00 | 0.00 | 1.01 | 0.93 | 0.92 | 0.01 | 0.01 | 0.00 | 1.453 | 0.328 | 56.54 | 5.1 |
| 17.5 | 1.95 | 2.01 | 1.93 | 0.00 | 0.00 | 0.01 | 1.21 | 1.20 | 1.29 | -0.04 | 0.00 | 0.00 | 1.462 | 0.421 | 74.74 | 6.3 |
| 18.0 | 1.82 | 1.84 | 1.81 | -0.09 | 0.00 | 0.00 | 1.37 | 1.56 | 1.31 | -0.08 | -0.01 | 0.01 | 1.437 | 0.492 | 89.83 | 7.0 |
| 18.5 | 1.78 | 1.60 | 1.75 | 0.11 | 0.00 | 0.01 | 1.52 | 1.63 | 1.61 | -0.07 | 0.00 | 0.01 | 1.422 | 0.558 | 104.59 | 8.0 |
| 19.0 | 1.56 | 1.34 | 1.63 | 0.18 | 0.00 | 0.00 | 1.54 | 1.61 | 1.66 | -0.04 | 0.00 | 0.00 | 1.362 | 0.590 | 113.56 | 8.2 |
| 19.5 | 1.46 | 1.37 | 1.38 | 0.03 | 0.00 | 0.00 | 1.56 | 1.54 | 1.48 | 0.08 | 0.00 | 0.01 | 1.318 | 0.579 | 114.35 | 7.6 |
| 20.0 | 1.48 | 1.28 | 1.32 | -0.02 | 0.01 | 0.00 | 1.72 | 1.66 | 1.76 | 0.10 | 0.00 | 0.00 | 1.332 | 0.642 | 130.24 | 8.9 |
| 20.5 | 0.93 | 1.01 | 0.97 | -0.06 | 0.00 | 0.00 | 1.75 | 1.49 | 1.59 | 0.18 | 0.00 | 0.00 | 1.194 | 0.675 | 140.20 | 9.4 |
| 21.0 | 1.06 | 1.02 | 0.91 | -0.11 | 0.00 | 0.00 | 1.48 | 1.44 | 1.44 | 0.06 | -0.01 | 0.00 | 1.173 | 0.618 | 131.60 | 8.1 |
| 21.5 | 0.88 | 1.02 | 1.00 | -0.09 | -0.01 | 0.00 | 1.45 | 1.51 | 1.41 | -0.07 | 0.00 | 0.00 | 1.166 | 0.625 | 136.21 | 8.3 |
| 22.0 | 1.01 | 0.96 | 1.07 | 0.04 | 0.00 | 0.00 | 1.40 | 1.39 | 1.39 | 0.02 | 0.00 | -0.01 | 1.170 | 0.595 | 132.61 | 7.6 |
| 22.5 | 1.02 | 1.01 | 0.94 | 0.01 | 0.00 | 0.00 | 1.62 | 1.68 | 1.65 | 0.13 | 0.00 | 0.01 | 1.207 | 0.682 | 155.57 | 9.5 |
| 23.0 | 0.71 | 0.79 | 0.75 | -0.07 | 0.00 | 0.00 | 1.56 | 1.51 | 1.52 | 0.01 | -0.01 | 0.00 | 1.107 | 0.690 | 160.85 | 9.9 |
| 23.5 | 0.41 | 0.36 | 0.55 | -0.04 | 0.00 | 0.00 | 1.39 | 1.30 | 1.37 | -0.08 | 0.00 | 0.00 | 0.965 | 0.701 | 167.02 | 11.4 |
| 24.0 | 0.82 | 0.77 | 0.98 | -0.03 | 0.00 | 0.00 | 1.40 | 1.32 | 1.43 | -0.10 | 0.00 | 0.00 | 1.114 | 0.620 | 150.88 | 8.2 |
| 24.5 | 0.20 | 0.27 | 0.20 | 0.02 | 0.00 | 0.00 | 1.22 | 1.04 | 1.13 | -0.04 | 0.00 | 0.00 | 0.829 | 0.681 | 169.06 | 12.9 |
| 25.0 | 0.27 | 0.32 | 0.20 | -0.05 | 0.00 | 0.00 | 1.06 | 1.04 | 1.12 | -0.02 | 0.00 | 0.00 | 0.828 | 0.649 | 164.42 | 12.0 |

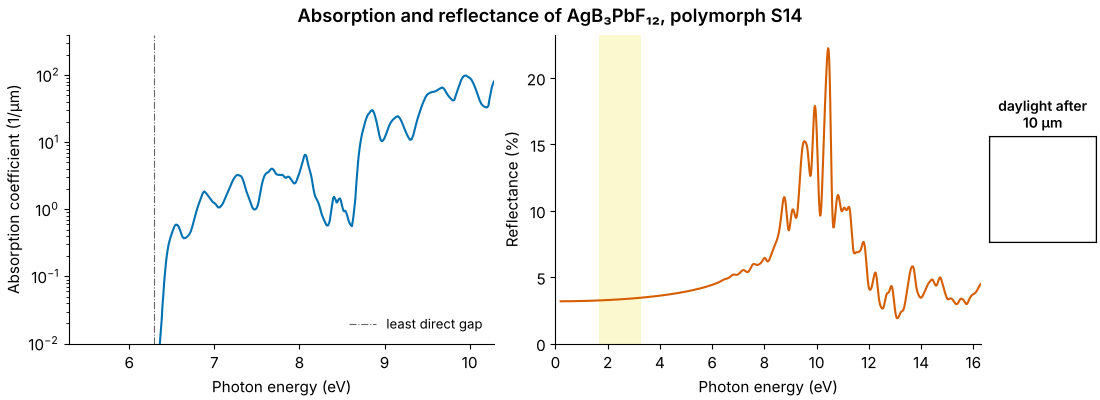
The absorption coefficient of the mean permittivity (left), and the reflectance face on as a mean over polarisations, smoothed by 0.05 eV (middle), moved up by 1.61 eV to HSE06's gap. Yellow marks the visible range. The square is the colour of daylight after 10 µm of the crystal, with no loss to reflection.

Daylight that has passed 10 µm of the crystal has the CIELAB coordinates L* 100, a* 0, b* 0, which is colourless. With no shift it has L* 100, a* 0, b* 0, which is colourless. Daylight and the eye are the CIE's standards, D65 and the observer of 1931.

These are the most prominent peaks of the mean ε₂ between bands below 16 eV, after smoothing by 0.1 eV. The shares are those of the transitions within 0.25 eV of each, by the shells on which they start and end.

| Energy (eV) | ε₂ | Largest shares |
| --- | --- | --- |
| 8.04 | 0.15 | Ag d → Pb p 61% and Ag d → F p 15% |
| 9.92 | 2.65 | F p → Pb p 47%, F p → F p 16% and F p → Ag s 12% |
| 10.36 | 3.32 | F p → Pb p 52%, F p → F p 14% and Pb s → Pb p 9% |
| 12.80 | 0.90 | F p → Pb p 29%, Ag d → F p 14% and Ag d → Ag p 9% |
| 13.68 | 1.01 | F p → Pb p 28% and F p → F p 15% |
| 14.72 | 1.04 | F p → Pb p 23%, F p → F p 20% and F p → Ag p 11% |

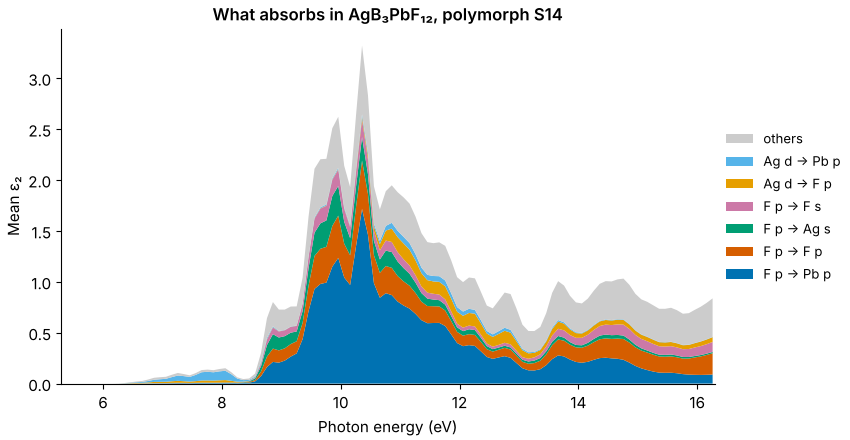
The mean ε₂, moved up by 1.61 eV to HSE06's gap, smoothed by 0.1 eV and split by the shells on which its transitions start and end. The shares are those at the coarser mesh's points, by the states' weights in the atoms' spheres.

#### Energy loss and films

A fast electron loses energy in proportion to −Im(1/ε), which peaks at a plasmon, where ε₁ passes through zero. A peak at which ε₁ stays far from zero comes from transitions between bands, and the main plasmon can lie above the range shown. Local fields, which are left out, move such peaks, and transitions above 30 eV count here only by their static part. The curve is highest near the end of its range, and isn't reliable there, since local fields can damp such a rise strongly and the calculated bands are running out.

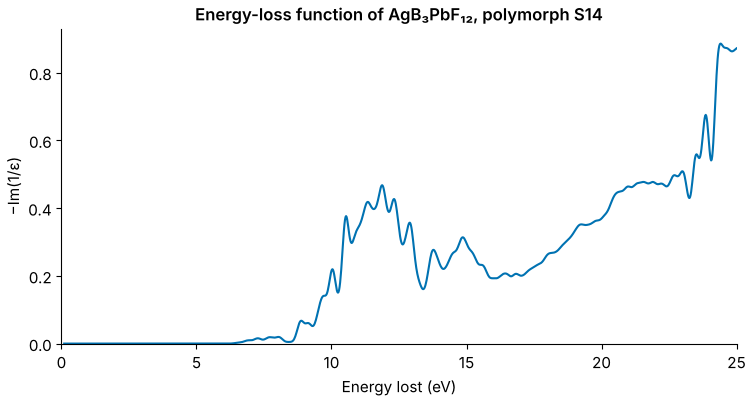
The loss function of the mean permittivity, as fast electrons would see it at small angles, moved up by 1.61 eV to HSE06's gap, smoothed by 0.1 eV.

| Peak (eV) | −Im(1/ε) | ε₁ there | ε₂ there |
| --- | --- | --- | --- |
| 11.88 | 0.47 | 0.88 | 1.16 |
| 14.86 | 0.31 | 1.41 | 0.95 |
| 23.86 | 0.68 | 0.20 | 1.14 |

A free-standing film of thickness d passes the share |(1 − r²) e^(iδ) / (1 − r² e^(2iδ))|² of the light, with r = (√ε − 1)/(√ε + 1) and δ = 2π √ε d/λ. The table gives it in %, for the mean permittivity.

| Wavelength (nm) | 50 nm | 200 nm | 1000 nm |
| --- | --- | --- | --- |
| 193 | 93.1 | 88.7 | 82.2 |
| 248 | 86.7 | 86.5 | 99.7 |
| 355 | 87.8 | 89.2 | 94.1 |
| 405 | 89.3 | 87.7 | 96.1 |
| 486 | 91.5 | 95.6 | 99.7 |
| 589 | 93.6 | 99.9 | 98.7 |
| 656 | 94.6 | 98.1 | 88.9 |
| 1064 | 97.7 | 88.1 | 91.8 |
| 1550 | 98.9 | 89.7 | 97.3 |
| 2500 | 99.6 | 94.4 | 97.3 |

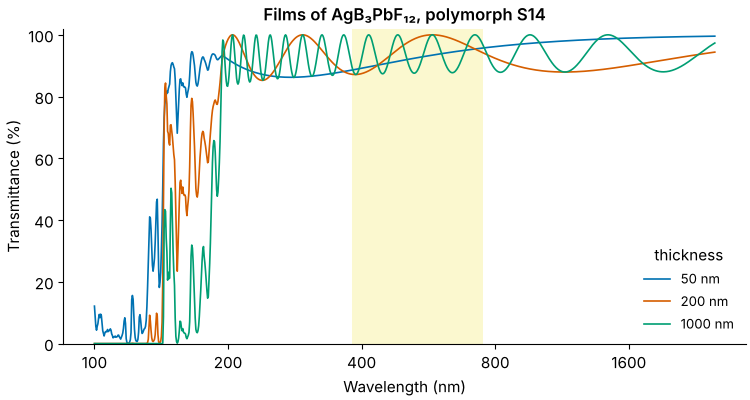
The transmittance of free-standing films of fine grains, with their interference fringes, moved up by 1.61 eV to HSE06's gap. Yellow marks the visible range.

#### Refractive index

Under the gap the principal indices are the roots of the tensor's eigenvalues, and the birefringence is the greatest less the least. The lattice's part, which lowers the index in the infrared, is left out.

| Wavelength (nm) | Least | Middle | Greatest | Mean | Birefringence |
| --- | --- | --- | --- | --- | --- |
| 248 | 1.491 | 1.491 | 1.498 | 1.493 | 0.007 |
| 355 | 1.458 | 1.459 | 1.463 | 1.460 | 0.006 |
| 405 | 1.451 | 1.452 | 1.457 | 1.453 | 0.005 |
| 486 | 1.445 | 1.446 | 1.450 | 1.447 | 0.005 |
| 589 | 1.441 | 1.442 | 1.446 | 1.443 | 0.005 |
| 656 | 1.439 | 1.440 | 1.444 | 1.441 | 0.005 |
| 1064 | 1.435 | 1.436 | 1.440 | 1.437 | 0.005 |
| 1550 | 1.433 | 1.435 | 1.438 | 1.435 | 0.005 |
| 2500 | 1.433 | 1.434 | 1.437 | 1.435 | 0.005 |
| 5000 | 1.432 | 1.434 | 1.437 | 1.434 | 0.005 |

The Abbe number is (n₅₈₉ − 1)/(n₄₈₆ − n₆₅₆) = 0.4430/0.00603 = 73. Infrared phonons and excitons, which are missing, would both lower it.

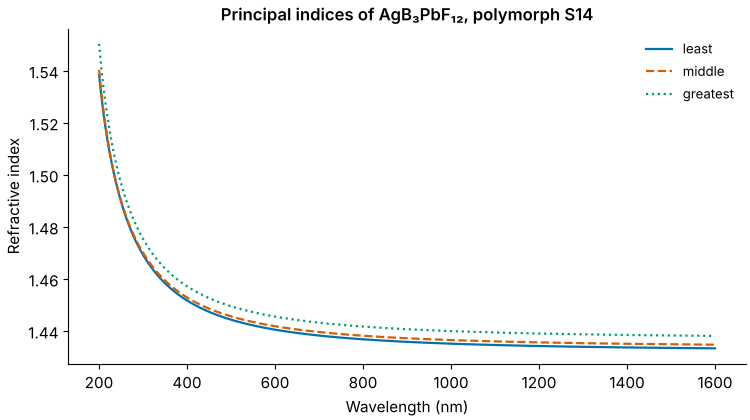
The three principal refractive indices where the crystal doesn't absorb by direct transitions, moved up by 1.61 eV to HSE06's gap. The lattice's part is left out.

Up to 4.72 eV the mean permittivity fits Sellmeier's form n² = 1.4284 + 0.6288 λ²/(λ² − 0.01325), with λ in µm, and misses by 4.0e-05 as a root mean square. From it come the group index, n − λ dn/dλ, and the dispersion of the group velocity, λ³/(2πc²) d²n/dλ². The lattice's part, which turns the dispersion negative in the infrared, is left out.

| Wavelength (nm) | Index | Group index | Dispersion (fs²/mm) |
| --- | --- | --- | --- |
| 355 | 1.460 | 1.516 | 122 |
| 405 | 1.453 | 1.495 | 99 |
| 486 | 1.447 | 1.475 | 76 |
| 589 | 1.443 | 1.461 | 59 |
| 656 | 1.441 | 1.456 | 52 |
| 1064 | 1.437 | 1.442 | 30 |
| 1550 | 1.435 | 1.438 | 20 |
| 2500 | 1.435 | 1.436 | 12 |

#### Excitons

The band structure's run gave the edges' curvatures along x, y and z, as inverse masses in units of the free electron's: 0.052, 0.126, 0.157 for holes and 0.546, 0.063, 0.273 for electrons. Their means are 0.112 and 0.294, so the reduced mass is μ = 1/(0.112 + 0.294) = 2.465. With the electronic permittivity ε = 2.06, the hydrogen model binds an exciton by 13.606 eV × μ/ε² = 7926 meV, at a radius of 0.529 Å × ε/μ = 0.4 Å. That radius is under 8 Å, the least at which the model is trusted here, so the number only says that the exciton is tightly bound.

#### Error bars

Each value was found again from the coarser mesh's spectrum, and with the gap raised by its own error bar. Its error bar is the root of the sum of the two changes' squares. That covers the sampling of the Brillouin zone alone. The last column has each value with r²SCAN+rVV10's own gap, and so shows how much it hangs on the functional. Neither covers excitons, local fields or the lattice's motion.

|  | Finer mesh | Coarser mesh | Gap raised by its error bar | ± | With no shift |
| --- | --- | --- | --- | --- | --- |
| Mean electronic permittivity after the shift | 2.057 | 2.056 | 2.057 | 0.001 | 2.186 |
| Least principal permittivity | 2.051 | 2.051 | 2.051 | 0.001 | 2.179 |
| Greatest principal permittivity | 2.065 | 2.064 | 2.065 | 0.000 | 2.196 |
| Mean index at 589 nm | 1.4430 | 1.4426 | 1.4429 | 0.0004 | 1.4921 |
| Birefringence at 589 nm without local fields | 0.0050 | 0.0051 | 0.0050 | 0.0001 | 0.0064 |
| Abbe number | 73.5 | 73.6 | 73.5 | 0.1 | 50.9 |
| Energy at which absorption first reaches 1 per µm (eV) | 6.796 | 6.828 | 6.798 | 0.032 | 5.221 |
| Absorption 0.5 eV above the least direct gap (1/µm) | 0.95 | 0.91 | 0.95 | 0.04 | 0.71 |
| Absorption 1 eV above the least direct gap (1/µm) | 3.21 | 3.62 | 3.21 | 0.40 | 2.44 |
| Reflectance at 589 nm (%) | 3.29 | 3.28 | 3.29 | 0.00 | 3.90 |

The error bar of HSE06's gaps is the 0.0020 eV between its two meshes, and covers the mesh alone.

#### Limits

The shift rests on HSE06. Another hybrid can give another gap, which the error bars don't cover.

The exciton's radius is too small for the hydrogen model, so its binding is only a rough size.

Local fields differ between the axes, so they can change the birefringence by far more than its error bar here. A self-consistent response to a field includes them, and this spectrum doesn't.



Further known sources of error: the limited number of empty bands.

## Carrier masses of AgB3PbF12 (S14)

The bands are VASP's, in r²SCAN, with a Hubbard U where the polymorph has one.

The values are those of state S14, which stands for the polymorph.

### The bands

The cell, in Å, is the one relaxed in r²SCAN+rVV10, with 34 atoms. Tensors below are in its Cartesian frame, directions in square brackets are the nearest short multiples of its vectors, within 8°, and k-points are fractions of its reciprocal vectors.

```
    6.7118    -0.0090     0.0012
   -0.9847     6.7405     0.0011
   -0.0018    -0.0040     8.9910
```

The density was found in r²SCAN without spin–orbit coupling, in VASP, with plane waves to 500 eV on a 4×4×3 mesh. rVV10, which serves the forces, is left out.

VASP printed these iterations, with the energy, its change and the residuals:

```
       N       E                     dE             d eps       ncg     rms          rms(c)
DAV:   1    -0.364432222296E+03   -0.36443E+03   -0.60785E+00 11140   0.160E+01    0.187E+00
DAV:   2    -0.364397130320E+03    0.35092E-01   -0.40360E-01 12750   0.461E+00    0.106E+00
DAV:   3    -0.364394482703E+03    0.26476E-02   -0.12788E-01 12860   0.182E+00    0.494E-01
DAV:   4    -0.364392740371E+03    0.17423E-02   -0.13164E-02 12790   0.852E-01    0.223E-01
DAV:   5    -0.364392800551E+03   -0.60180E-04   -0.23373E-03 13670   0.274E-01    0.540E-02
DAV:   6    -0.364392712690E+03    0.87861E-04   -0.28395E-04  8930   0.130E-01    0.161E-02
DAV:   7    -0.364392785032E+03   -0.72342E-04   -0.49909E-05  6240   0.664E-02    0.706E-03
DAV:   8    -0.364392789869E+03   -0.48372E-05   -0.22794E-05  5720   0.404E-02
   1 F= -.36439279E+03 E0= -.36439279E+03  d E =-.252121E-43
```

Transport needs the bands' slopes within a few kT of each edge, which a uniform mesh smooths over where a valley is narrow. So the levels were found on a 6×6×6 mesh, and its spacing was then halved, up to three times, wherever a band bends sharply near an edge. That gave 132 distinct k-points, 112 of them on the uniform mesh. 10 valence and 6 conduction bands come within 1.2 eV of the edges, and BoltzTraP2 fitted each by a Fourier series that reaches 100 Å in real space. The density, the levels and the fit took 842 s on 60 CPUs (AMD EPYC).

These are the levels in eV that VASP returned at those k-points, beginning with the nearest to either edge. V1 is the highest valence level and C1 the lowest conduction level.

| k | V3 | V2 | V1 | C1 | C2 | C3 |
| --- | --- | --- | --- | --- | --- | --- |
| (0, 0.5, 0) | −0.0714 | 0.2489 | 0.3373 | 5.0754 | 5.3349 | 6.0887 |
| (0.167, 0.5, 0) | −0.0659 | 0.2473 | 0.3332 | 5.1268 | 5.3772 | 6.0380 |
| (0, 0.5, 0.167) | −0.0729 | 0.2530 | 0.3296 | 5.0889 | 5.3112 | 6.0952 |
| (0.167, 0.5, 0.167) | −0.0675 | 0.2519 | 0.3264 | 5.1437 | 5.3598 | 6.0399 |
| (0.167, 0.5, −0.167) | −0.0676 | 0.2519 | 0.3264 | 5.1435 | 5.3600 | 6.0395 |
| (0, 0.333, 0) | −0.0686 | 0.2461 | 0.3261 | 5.0943 | 5.4514 | 6.0890 |
| (0.333, 0.5, 0) | −0.0556 | 0.2441 | 0.3245 | 5.2449 | 5.4571 | 5.9538 |
| (0.167, −0.333, 0) | −0.0625 | 0.2409 | 0.3235 | 5.1541 | 5.5146 | 6.0175 |
| (0.167, 0.333, 0) | −0.0647 | 0.2487 | 0.3203 | 5.1088 | 5.4718 | 6.0348 |
| (0.5, 0.5, 0) | −0.0508 | 0.2426 | 0.3199 | 5.3180 | 5.4836 | 5.9138 |
| (0, 0.333, 0.167) | −0.0705 | 0.2502 | 0.3196 | 5.1109 | 5.4186 | 6.0928 |
| (0, 0.333, −0.167) | −0.0705 | 0.2502 | 0.3195 | 5.1109 | 5.4185 | 6.0931 |
| (0.333, 0.5, 0.167) | −0.0577 | 0.2500 | 0.3195 | 5.2690 | 5.4598 | 5.9431 |
| (0.333, 0.5, −0.167) | −0.0577 | 0.2500 | 0.3195 | 5.2688 | 5.4601 | 5.9429 |
| (0.167, −0.333, −0.167) | −0.0648 | 0.2462 | 0.3180 | 5.1736 | 5.4910 | 6.0110 |
| (0.167, −0.333, 0.167) | −0.0648 | 0.2462 | 0.3179 | 5.1736 | 5.4908 | 6.0115 |
| (0.5, 0.5, 0.167) | −0.0530 | 0.2492 | 0.3159 | 5.3452 | 5.5027 | 5.8994 |
| (0.333, −0.333, 0) | −0.0539 | 0.2381 | 0.3153 | 5.2339 | 5.5906 | 5.9350 |
| (0.167, 0.333, 0.167) | −0.0664 | 0.2525 | 0.3145 | 5.1301 | 5.4439 | 6.0325 |
| (0.167, 0.333, −0.167) | −0.0665 | 0.2526 | 0.3145 | 5.1301 | 5.4439 | 6.0319 |
| (0.333, 0.333, 0) | −0.0559 | 0.2470 | 0.3112 | 5.1835 | 5.5593 | 5.9034 |
| (0.333, −0.333, −0.167) | −0.0562 | 0.2443 | 0.3112 | 5.2621 | 5.5944 | 5.9026 |
| (0.333, −0.333, 0.167) | −0.0562 | 0.2444 | 0.3111 | 5.2621 | 5.5943 | 5.9028 |
| (0, 0.5, 0.333) | −0.0770 | 0.2655 | 0.3098 | 5.1276 | 5.2531 | 6.1127 |
| (0.5, 0.333, 0) | −0.0511 | 0.2416 | 0.3087 | 5.2492 | 5.6072 | 5.9049 |
| (0.167, 0.5, 0.333) | −0.0721 | 0.2655 | 0.3086 | 5.1892 | 5.3131 | 6.0507 |
| (0.167, 0.5, −0.333) | −0.0722 | 0.2655 | 0.3086 | 5.1890 | 5.3134 | 6.0500 |
| (0.333, 0.333, 0.167) | −0.0576 | 0.2515 | 0.3072 | 5.2148 | 5.5472 | 5.8949 |
| (0.333, 0.333, −0.167) | −0.0577 | 0.2516 | 0.3071 | 5.2147 | 5.5475 | 5.8949 |
| (0.5, 0, 0) | −0.0497 | 0.2571 | 0.2599 | 5.1062 | 5.7659 | 5.9602 |
| (0.333, 0.5, 0.333) | −0.0633 | 0.2657 | 0.3059 | 5.3314 | 5.4511 | 5.9329 |
| (0.333, 0.5, −0.333) | −0.0633 | 0.2657 | 0.3059 | 5.3311 | 5.4516 | 5.9324 |
| (0.5, 0.333, 0.167) | −0.0531 | 0.2473 | 0.3054 | 5.2849 | 5.6177 | 5.8742 |
| (0.5, 0.333, −0.167) | −0.0531 | 0.2474 | 0.3054 | 5.2848 | 5.6181 | 5.8747 |
| (0.5, 0.5, 0.333) | −0.0591 | 0.2659 | 0.3043 | 5.4172 | 5.5311 | 5.8772 |
| (0, 0.333, 0.333) | −0.0758 | 0.2624 | 0.3025 | 5.1608 | 5.3366 | 6.1035 |
| (0, 0.333, −0.333) | −0.0759 | 0.2625 | 0.3024 | 5.1608 | 5.3366 | 6.1041 |
| (0.167, −0.333, 0.333) | −0.0712 | 0.2610 | 0.3024 | 5.2315 | 5.4192 | 6.0198 |
| (0.167, −0.333, −0.333) | −0.0712 | 0.2609 | 0.3024 | 5.2315 | 5.4194 | 6.0191 |
| (0.167, 0.333, 0.333) | −0.0711 | 0.2636 | 0.2994 | 5.1902 | 5.3705 | 6.0285 |
| (0.167, 0.333, −0.333) | −0.0712 | 0.2637 | 0.2993 | 5.1901 | 5.3706 | 6.0280 |
| (0.333, −0.333, −0.333) | −0.0626 | 0.2606 | 0.2992 | 5.3425 | 5.5620 | 5.8770 |
| (0.333, −0.333, 0.333) | −0.0627 | 0.2607 | 0.2991 | 5.3424 | 5.5620 | 5.8775 |
| (0, 0.167, 0) | −0.0676 | 0.2467 | 0.2988 | 5.1829 | 5.6876 | 6.0254 |
| (0.167, −0.167, 0) | −0.0627 | 0.2412 | 0.2977 | 5.2039 | 5.7818 | 5.9632 |
| (0.083, −0.417, −0.417) | −0.0787 | 0.2738 | 0.2966 | 5.1876 | 5.2605 | 6.1048 |
| (0.083, −0.417, 0.417) | −0.0786 | 0.2738 | 0.2965 | 5.1876 | 5.2604 | 6.1055 |
| (0, 0.417, 0.417) | −0.0798 | 0.2738 | 0.2963 | 5.1654 | 5.2379 | 6.1204 |
| (0, 0.417, −0.417) | −0.0798 | 0.2738 | 0.2962 | 5.1654 | 5.2379 | 6.1208 |
| (0.333, 0.333, 0.333) | −0.0624 | 0.2635 | 0.2958 | 5.2986 | 5.4991 | 5.8795 |
| (0.333, 0.333, −0.333) | −0.0625 | 0.2637 | 0.2957 | 5.2984 | 5.4993 | 5.8800 |
| (0.5, 0.333, 0.333) | −0.0586 | 0.2620 | 0.2956 | 5.3830 | 5.6127 | 5.8150 |
| (0.5, 0.333, −0.333) | −0.0586 | 0.2622 | 0.2955 | 5.3827 | 5.6134 | 5.8155 |
| (0, 0.167, 0.167) | −0.0700 | 0.2497 | 0.2949 | 5.2004 | 5.6335 | 6.0260 |
| (0, 0.167, −0.167) | −0.0700 | 0.2498 | 0.2948 | 5.2004 | 5.6332 | 6.0260 |
| (0.167, −0.167, −0.167) | −0.0651 | 0.2452 | 0.2943 | 5.2269 | 5.7299 | 5.9440 |
| (0.167, −0.167, 0.167) | −0.0651 | 0.2453 | 0.2942 | 5.2269 | 5.7297 | 5.9442 |
| (0.167, 0.167, 0) | −0.0631 | 0.2505 | 0.2926 | 5.1532 | 5.6651 | 5.9703 |
| (0.083, −0.333, −0.417) | −0.0786 | 0.2709 | 0.2924 | 5.2235 | 5.3163 | 6.0902 |
| (0.083, −0.333, 0.417) | −0.0786 | 0.2710 | 0.2923 | 5.2235 | 5.3162 | 6.0910 |
| (0, 0.333, 0.417) | −0.0795 | 0.2711 | 0.2920 | 5.1976 | 5.2883 | 6.1102 |
| (0, 0.333, −0.417) | −0.0795 | 0.2712 | 0.2919 | 5.1976 | 5.2882 | 6.1109 |
| (0.083, 0.333, 0.417) | −0.0779 | 0.2713 | 0.2910 | 5.2003 | 5.2912 | 6.0875 |
| (0.083, 0.333, −0.417) | −0.0780 | 0.2714 | 0.2910 | 5.2003 | 5.2912 | 6.0875 |
| (0.333, −0.167, 0) | −0.0551 | 0.2392 | 0.2906 | 5.1845 | 5.8392 | 5.8894 |
| (0.167, 0.167, 0.167) | −0.0650 | 0.2529 | 0.2893 | 5.1767 | 5.6183 | 5.9757 |
| (0.167, 0.167, −0.167) | −0.0650 | 0.2530 | 0.2892 | 5.1767 | 5.6180 | 5.9754 |
| (0.333, −0.167, −0.167) | −0.0570 | 0.2435 | 0.2881 | 5.2182 | 5.8048 | 5.8568 |
| (0.333, −0.167, 0.167) | −0.0570 | 0.2436 | 0.2880 | 5.2182 | 5.8060 | 5.8557 |
| (0.5, 0.5, 0.5) | −0.0671 | 0.2863 | 0.2866 | 5.4993 | 5.5006 | 5.9111 |
| (0.333, 0.5, 0.5) | −0.0707 | 0.2861 | 0.2864 | 5.4039 | 5.4049 | 5.9573 |
| (0.167, 0.5, 0.5) | −0.0787 | 0.2858 | 0.2861 | 5.2505 | 5.2511 | 6.0728 |
| (0, 0.5, 0.5) | −0.0831 | 0.2857 | 0.2860 | 5.1855 | 5.1860 | 6.1345 |
| (0, 0.25, 0.417) | −0.0793 | 0.2676 | 0.2854 | 5.2476 | 5.3577 | 6.0872 |
| (0, 0.25, −0.417) | −0.0794 | 0.2677 | 0.2853 | 5.2477 | 5.3576 | 6.0874 |
| (0.083, −0.417, 0.5) | −0.0824 | 0.2847 | 0.2850 | 5.2225 | 5.2232 | 6.1182 |
| (0, 0.417, 0.5) | −0.0832 | 0.2844 | 0.2848 | 5.2000 | 5.2004 | 6.1300 |
| (0, 0.167, 0.333) | −0.0758 | 0.2586 | 0.2846 | 5.2583 | 5.5028 | 6.0395 |
| (0.167, −0.167, −0.333) | −0.0713 | 0.2561 | 0.2846 | 5.2992 | 5.5833 | 5.9586 |
| (0, 0.167, −0.333) | −0.0759 | 0.2587 | 0.2845 | 5.2584 | 5.5026 | 6.0392 |
| (0.167, −0.167, 0.333) | −0.0713 | 0.2562 | 0.2844 | 5.2993 | 5.5832 | 5.9590 |
| (0.083, 0.25, 0.417) | −0.0776 | 0.2678 | 0.2844 | 5.2433 | 5.3534 | 6.0658 |
| (0.083, 0.25, −0.417) | −0.0777 | 0.2679 | 0.2842 | 5.2433 | 5.3532 | 6.0652 |
| (0.333, 0.167, 0) | −0.0538 | 0.2502 | 0.2841 | 5.1404 | 5.7140 | 5.8845 |
| (0.5, 0.167, 0) | −0.0506 | 0.2443 | 0.2833 | 5.1513 | 5.8034 | 5.8287 |
| (0.333, 0.167, 0.167) | −0.0557 | 0.2525 | 0.2820 | 5.1741 | 5.6736 | 5.8844 |
| (0.333, 0.167, −0.167) | −0.0558 | 0.2527 | 0.2819 | 5.1742 | 5.6735 | 5.8845 |
| (0.167, −0.333, 0.5) | −0.0798 | 0.2812 | 0.2816 | 5.3203 | 5.3214 | 6.0564 |
| (0.5, 0.167, 0.167) | −0.0523 | 0.2476 | 0.2816 | 5.1895 | 5.7494 | 5.8382 |
| (0.083, −0.333, 0.5) | −0.0827 | 0.2812 | 0.2816 | 5.2675 | 5.2683 | 6.1033 |
| (0.5, 0.167, −0.167) | −0.0524 | 0.2478 | 0.2815 | 5.1895 | 5.7500 | 5.8380 |
| (0, 0.333, 0.5) | −0.0833 | 0.2810 | 0.2814 | 5.2406 | 5.2411 | 6.1164 |
| (0.333, −0.333, 0.5) | −0.0711 | 0.2807 | 0.2811 | 5.4568 | 5.4583 | 5.9257 |
| (0.083, 0.333, 0.5) | −0.0814 | 0.2807 | 0.2810 | 5.2438 | 5.2442 | 6.0891 |
| (0.167, 0.167, 0.333) | −0.0703 | 0.2597 | 0.2806 | 5.2474 | 5.4997 | 5.9898 |
| (0.167, 0.333, 0.5) | −0.0776 | 0.2802 | 0.2806 | 5.2768 | 5.2771 | 6.0293 |
| (0.333, −0.167, −0.333) | −0.0622 | 0.2547 | 0.2806 | 5.3158 | 5.6431 | 5.8866 |
| (0.167, 0.167, −0.333) | −0.0705 | 0.2599 | 0.2805 | 5.2475 | 5.4994 | 5.9892 |
| (0.333, −0.167, 0.333) | −0.0622 | 0.2549 | 0.2804 | 5.3158 | 5.6433 | 5.8868 |
| (0.5, 0.333, 0.5) | −0.0659 | 0.2799 | 0.2802 | 5.5137 | 5.5149 | 5.8292 |
| (0.333, 0.333, 0.5) | −0.0688 | 0.2797 | 0.2800 | 5.4064 | 5.4070 | 5.8824 |
| (0, 0, 0) | −0.0712 | 0.2561 | 0.2768 | 5.2535 | 5.8448 | 5.9991 |
| (0, 0.25, 0.5) | −0.0833 | 0.2761 | 0.2765 | 5.2991 | 5.2998 | 6.0935 |
| (0.5, 0.167, 0.333) | −0.0571 | 0.2563 | 0.2762 | 5.2962 | 5.6157 | 5.8567 |
| (0.333, 0.167, 0.333) | −0.0607 | 0.2589 | 0.2761 | 5.2693 | 5.5582 | 5.8900 |
| (0.083, 0.25, 0.5) | −0.0813 | 0.2756 | 0.2760 | 5.2953 | 5.2958 | 6.0701 |
| (0.333, 0.167, −0.333) | −0.0608 | 0.2592 | 0.2759 | 5.2694 | 5.5580 | 5.8905 |
| (0.5, 0.167, −0.333) | −0.0571 | 0.2566 | 0.2759 | 5.2962 | 5.6159 | 5.8572 |
| (0, 0, 0.167) | −0.0732 | 0.2574 | 0.2751 | 5.2690 | 5.7618 | 6.0044 |
| (0.167, 0, 0) | −0.0656 | 0.2550 | 0.2740 | 5.2132 | 5.8331 | 5.9827 |
| (0.167, 0, −0.167) | −0.0675 | 0.2563 | 0.2727 | 5.2359 | 5.7600 | 5.9877 |
| (0.167, 0, 0.167) | −0.0675 | 0.2563 | 0.2726 | 5.2359 | 5.7603 | 5.9875 |
| (0.333, 0, 0) | −0.0549 | 0.2543 | 0.2667 | 5.1402 | 5.7915 | 5.9643 |
| (0, 0.167, 0.5) | −0.0830 | 0.2710 | 0.2715 | 5.3626 | 5.3635 | 6.0628 |
| (0, 0, 0.333) | −0.0778 | 0.2611 | 0.2709 | 5.3245 | 5.5931 | 6.0146 |
| (0.167, −0.167, 0.5) | −0.0788 | 0.2704 | 0.2709 | 5.4222 | 5.4235 | 5.9982 |
| (0.167, 0.167, 0.5) | −0.0770 | 0.2695 | 0.2700 | 5.3613 | 5.3619 | 6.0084 |
| (0.5, 0, 0.167) | −0.0514 | 0.2578 | 0.2601 | 5.1434 | 5.7068 | 5.9602 |
| (0.167, 0, −0.333) | −0.0722 | 0.2598 | 0.2692 | 5.3079 | 5.5979 | 5.9993 |
| (0.167, 0, 0.333) | −0.0721 | 0.2599 | 0.2691 | 5.3078 | 5.5981 | 5.9991 |
| (0.333, −0.167, 0.5) | −0.0690 | 0.2684 | 0.2688 | 5.4650 | 5.4661 | 5.9271 |
| (0.333, 0.167, 0.5) | −0.0673 | 0.2675 | 0.2679 | 5.4073 | 5.4084 | 5.9050 |
| (0.5, 0.167, 0.5) | −0.0636 | 0.2668 | 0.2672 | 5.4491 | 5.4501 | 5.8813 |
| (0.333, 0, −0.167) | −0.0567 | 0.2553 | 0.2662 | 5.1735 | 5.7304 | 5.9659 |
| (0, 0, 0.5) | −0.0824 | 0.2656 | 0.2661 | 5.4334 | 5.4345 | 6.0200 |
| (0.333, 0, 0.167) | −0.0567 | 0.2554 | 0.2661 | 5.1735 | 5.7307 | 5.9660 |
| (0.333, 0, −0.333) | −0.0613 | 0.2581 | 0.2648 | 5.2694 | 5.5834 | 5.9707 |
| (0.167, 0, 0.5) | −0.0771 | 0.2642 | 0.2647 | 5.4321 | 5.4330 | 6.0115 |
| (0.333, 0, 0.333) | −0.0612 | 0.2583 | 0.2646 | 5.2694 | 5.5836 | 5.9709 |
| (0.333, 0, 0.5) | −0.0671 | 0.2616 | 0.2620 | 5.4142 | 5.4151 | 5.9780 |
| (0.5, 0, 0.333) | −0.0561 | 0.2592 | 0.2606 | 5.2476 | 5.5659 | 5.9596 |
| (0.5, 0, 0.5) | −0.0624 | 0.2601 | 0.2606 | 5.3983 | 5.3993 | 5.9592 |

BoltzTraP2 returned 0.3373 eV for the valence band's top and 5.0754 eV for the conduction band's bottom. Their difference is a gap of 4.738 eV, against 4.682 eV in the run that relaxed the cell, which had rVV10 and other settings. A semilocal gap is too narrow, and a hybrid functional widens it by mixing in exact exchange. In separate runs in our DFT code, the dielectric-dependent hybrid of r²SCAN made this state's gap 4.643 eV wider than r²SCAN did, so for transport the two sides were moved that much further apart. That matters only for carriers that heat excites across it, and leaves the masses as they are.

A series can swing between its points, so 28 further k-points beside the edges were calculated and kept out of the fit:

| k | V1 calculated | V1 fitted | C1 calculated | C1 fitted |
| --- | --- | --- | --- | --- |
| (0.005, 0.322, −0.007) | 0.3244 | 0.3245 | 5.0975 | 5.0975 |
| (−0.026, 0.325, 0.019) | 0.3250 | 0.3251 | 5.1025 | 5.1026 |
| (−0.016, 0.365, −0.047) | 0.3293 | 0.3293 | 5.0898 | 5.0899 |
| (−0.068, 0.392, 0.038) | 0.3319 | 0.3317 | 5.0973 | 5.0974 |
| (0.005, 0.488, −0.007) | 0.3372 | 0.3372 | 5.0755 | 5.0755 |
| (−0.026, 0.491, 0.019) | 0.3371 | 0.3370 | 5.0773 | 5.0771 |
| (−0.016, −0.468, −0.047) | 0.3362 | 0.3361 | 5.0768 | 5.0769 |
| (−0.068, −0.441, 0.038) | 0.3345 | 0.3343 | 5.0818 | 5.0822 |
| (0.005, 0.488, 0.159) | 0.3302 | 0.3301 | 5.0879 | 5.0879 |
| (−0.026, 0.491, 0.185) | 0.3278 | 0.3280 | 5.0938 | 5.0934 |
| (−0.016, −0.468, 0.12) | 0.3328 | 0.3326 | 5.0828 | 5.0830 |
| (−0.068, −0.441, 0.205) | 0.3239 | 0.3242 | 5.1032 | 5.1027 |
| (0.171, 0.322, −0.007) | 0.3184 | 0.3184 | 5.1111 | 5.1110 |
| (0.14, 0.325, 0.019) | 0.3204 | 0.3204 | 5.1027 | 5.1026 |
| (0.15, 0.365, −0.047) | 0.3246 | 0.3245 | 5.1041 | 5.1050 |
| (0.099, 0.392, 0.038) | 0.3299 | 0.3297 | 5.0880 | 5.0887 |
| (0.171, 0.488, −0.007) | 0.3327 | 0.3328 | 5.1276 | 5.1279 |
| (0.14, 0.491, 0.019) | 0.3341 | 0.3341 | 5.1115 | 5.1115 |
| (0.15, −0.468, −0.047) | 0.3332 | 0.3331 | 5.1238 | 5.1237 |
| (0.099, −0.441, 0.038) | 0.3344 | 0.3342 | 5.1014 | 5.1012 |
| (0.171, 0.488, 0.159) | 0.3266 | 0.3265 | 5.1434 | 5.1439 |
| (0.14, 0.491, 0.185) | 0.3255 | 0.3259 | 5.1310 | 5.1302 |
| (0.15, −0.468, 0.12) | 0.3301 | 0.3300 | 5.1309 | 5.1311 |
| (0.099, −0.441, 0.205) | 0.3240 | 0.3252 | 5.1230 | 5.1199 |
| (−0.495, −0.012, −0.007) | 0.2604 | 0.2601 | 5.1065 | 5.1066 |
| (0.474, −0.009, 0.019) | 0.2610 | 0.2603 | 5.1080 | 5.1085 |
| (0.484, 0.032, −0.047) | 0.2623 | 0.2611 | 5.1108 | 5.1122 |
| (0.432, 0.059, 0.038) | 0.2652 | 0.2642 | 5.1159 | 5.1176 |

Over all the bands, weighted by how near each level is to its edge, the root mean square miss is 0.5 meV. The series doesn't overshoot the calculated edges.

### Valleys and band edges

A valley is a minimum of a band's distance from the gap. Minima with a barrier of under 15 meV between them count as one valley, which is placed at a point of symmetry if it holds one, and its depth is that of its lowest point. These lie within 0.3 eV of their edge. Copies are those that symmetry makes, less any that are joined in that way, and more copies or bands hold more carriers at the same energy.

| Carriers | k | Depth (eV) | Copies | Bands |
| --- | --- | --- | --- | --- |
| holes | (0, 0.5, 0) | 0.000 | 1 | 1 |
| holes | (0.5, 0.5, 0.5) | 0.051 | 1 | 1 |
| electrons | (0, 0.5, 0) | 0.000 | 1 | 1 |
| electrons | (0.5, 0, 0) | 0.031 | 1 | 1 |
| electrons | (0, 0.5, 0.5) | 0.111 | 1 | 1 |

The highest valence band is 0.08 eV wide among the calculated points, and the lowest conduction band 0.44 eV.

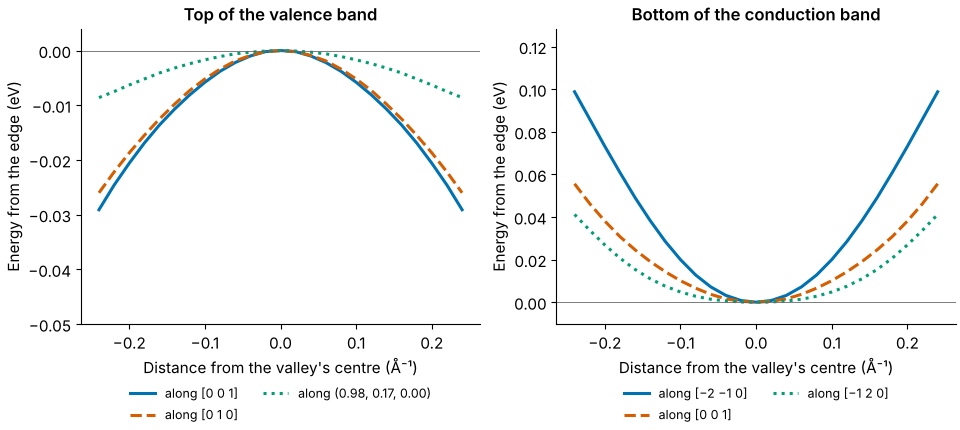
The interpolated bands of AgB3PbF12 (S14) near each edge, in r²SCAN, along the three principal axes of that side's conductivity. Thick lines are the band at the edge, and thin ones any of the next three that come into view. The two panels have their own scales.

The band at the holes' edge, in eV from that edge, through k = (0, 0.5, 0):

| Distance (Å⁻¹) | Along [0 0 1] | Along [0 1 0] | Along (0.98, 0.17, 0.00) |
| --- | --- | --- | --- |
| −0.24 | −0.0291 | −0.0260 | −0.0086 |
| −0.22 | −0.0246 | −0.0222 | −0.0075 |
| −0.20 | −0.0206 | −0.0187 | −0.0063 |
| −0.18 | −0.0169 | −0.0155 | −0.0052 |
| −0.16 | −0.0136 | −0.0125 | −0.0041 |
| −0.14 | −0.0107 | −0.0098 | −0.0032 |
| −0.12 | −0.0081 | −0.0073 | −0.0024 |
| −0.10 | −0.0058 | −0.0052 | −0.0017 |
| −0.08 | −0.0038 | −0.0034 | −0.0011 |
| −0.06 | −0.0022 | −0.0019 | −0.0006 |
| −0.04 | −0.0010 | −0.0009 | −0.0003 |
| −0.02 | −0.0002 | −0.0002 | −0.0001 |
| 0.00 | 0.0000 | 0.0000 | 0.0000 |
| 0.02 | −0.0002 | −0.0002 | −0.0001 |
| 0.04 | −0.0010 | −0.0009 | −0.0003 |
| 0.06 | −0.0022 | −0.0019 | −0.0006 |
| 0.08 | −0.0038 | −0.0034 | −0.0011 |
| 0.10 | −0.0058 | −0.0052 | −0.0017 |
| 0.12 | −0.0081 | −0.0073 | −0.0024 |
| 0.14 | −0.0107 | −0.0098 | −0.0032 |
| 0.16 | −0.0136 | −0.0125 | −0.0041 |
| 0.18 | −0.0169 | −0.0155 | −0.0052 |
| 0.20 | −0.0206 | −0.0187 | −0.0063 |
| 0.22 | −0.0246 | −0.0222 | −0.0075 |
| 0.24 | −0.0291 | −0.0260 | −0.0086 |

Its rise is its mean move away from the gap at ±0.04 Å⁻¹, and a parabola has m/mₑ = 3.81 eV Å² × k² over that rise. These masses are the fitted series' at this one point, and the next section's average over all the warm carriers. A rise that is smaller than the fit's miss of 0.5 meV gives only a rough one.

| Along | Rise (meV) | Mass (mₑ) |
| --- | --- | --- |
| [0 0 1] | 1.00 | 6.1 |
| [0 1 0] | 0.90 | 6.8 |
| (0.98, 0.17, 0.00) | 0.30 | 20 |

The band at the electrons' edge, in eV from that edge, through k = (0, 0.5, 0):

| Distance (Å⁻¹) | Along [−2 −1 0] | Along [0 0 1] | Along [−1 2 0] |
| --- | --- | --- | --- |
| −0.24 | 0.0988 | 0.0556 | 0.0412 |
| −0.22 | 0.0860 | 0.0463 | 0.0338 |
| −0.20 | 0.0732 | 0.0381 | 0.0269 |
| −0.18 | 0.0609 | 0.0308 | 0.0207 |
| −0.16 | 0.0491 | 0.0246 | 0.0154 |
| −0.14 | 0.0383 | 0.0191 | 0.0110 |
| −0.12 | 0.0285 | 0.0143 | 0.0075 |
| −0.10 | 0.0200 | 0.0101 | 0.0048 |
| −0.08 | 0.0128 | 0.0066 | 0.0028 |
| −0.06 | 0.0072 | 0.0037 | 0.0014 |
| −0.04 | 0.0032 | 0.0016 | 0.0006 |
| −0.02 | 0.0008 | 0.0004 | 0.0001 |
| 0.00 | 0.0000 | 0.0000 | 0.0000 |
| 0.02 | 0.0008 | 0.0004 | 0.0001 |
| 0.04 | 0.0032 | 0.0016 | 0.0006 |
| 0.06 | 0.0072 | 0.0037 | 0.0014 |
| 0.08 | 0.0128 | 0.0066 | 0.0028 |
| 0.10 | 0.0200 | 0.0101 | 0.0048 |
| 0.12 | 0.0285 | 0.0143 | 0.0075 |
| 0.14 | 0.0383 | 0.0191 | 0.0110 |
| 0.16 | 0.0491 | 0.0246 | 0.0154 |
| 0.18 | 0.0609 | 0.0308 | 0.0207 |
| 0.20 | 0.0732 | 0.0381 | 0.0269 |
| 0.22 | 0.0860 | 0.0463 | 0.0338 |
| 0.24 | 0.0988 | 0.0556 | 0.0412 |

Its rises and masses are found in the same way.

| Along | Rise (meV) | Mass (mₑ) |
| --- | --- | --- |
| [−2 −1 0] | 3.20 | 1.9 |
| [0 0 1] | 1.60 | 3.8 |
| [−1 2 0] | 0.60 | 10 |

### Effective masses

The mass that counts for conduction averages over every valley and band that the carriers occupy. With one time τ between collisions, σ = ne²τ/m, so the calculated σ/τ and n give the tensor 1/m without any knowledge of τ.

For holes at 300 K, BoltzTraP2 returned these densities and conductivities, with σ/τ in 10¹⁶ S/(m s):

| Fermi level into the band (eV) | Holes per cm³ | xx | xy | xz | yy | yz | zz |
| --- | --- | --- | --- | --- | --- | --- | --- |
| −0.300 | 1.26×10¹⁶ | 0.0002 | −0.0003 | 0.0000 | 0.0017 | 0.0000 | 0.0020 |
| −0.280 | 2.73×10¹⁶ | 0.0005 | −0.0006 | 0.0000 | 0.0037 | 0.0000 | 0.0043 |
| −0.260 | 5.92×10¹⁶ | 0.0010 | −0.0013 | 0.0000 | 0.0081 | 0.0000 | 0.0093 |
| −0.240 | 1.28×10¹⁷ | 0.0021 | −0.0028 | 0.0000 | 0.0175 | 0.0000 | 0.0203 |
| −0.220 | 2.78×10¹⁷ | 0.0046 | −0.0060 | 0.0000 | 0.0379 | 0.0001 | 0.0439 |
| −0.200 | 6.02×10¹⁷ | 0.0100 | −0.0131 | 0.0000 | 0.0821 | 0.0002 | 0.0952 |
| −0.180 | 1.31×10¹⁸ | 0.0218 | −0.0283 | −0.0001 | 0.1779 | 0.0004 | 0.2063 |
| −0.160 | 2.83×10¹⁸ | 0.0472 | −0.0613 | −0.0002 | 0.3853 | 0.0008 | 0.4468 |
| −0.140 | 6.13×10¹⁸ | 0.1020 | −0.1326 | −0.0004 | 0.8340 | 0.0018 | 0.9673 |
| −0.120 | 1.33×10¹⁹ | 0.2202 | −0.2866 | −0.0008 | 1.8026 | 0.0038 | 2.0912 |
| −0.100 | 2.86×10¹⁹ | 0.4733 | −0.6168 | −0.0018 | 3.8824 | 0.0083 | 4.5066 |
| −0.080 | 6.16×10¹⁹ | 1.0070 | −1.3169 | −0.0038 | 8.3012 | 0.0177 | 9.6474 |

Between those rows, the 1.0×10¹⁷ holes per cm³ of a net doping of 10¹⁷ have this σ/τ, in the same unit:

```
    0.001668    -0.002168    -0.000006
   -0.002168     0.013627     0.000029
   -0.000006     0.000029     0.015802
```

Dividing by ne²/mₑ = 0.2818, also in that unit, gives 1/m in 1/mₑ:

```
    0.00592    -0.00769    -0.00002
   -0.00769     0.04836     0.00010
   -0.00002     0.00010     0.05608
```

Its principal masses are 18 along [0 0 1], 20 along [0 1 0] and over 30 along (0.98, 0.17, 0.00). The conductivity mass of grains side by side is their harmonic mean, 27.2 mₑ. The Fermi level lies 0.246 eV from the edge, inside the gap, where one parabolic band of free electrons would hold 1.82×10¹⁵ per cm³. The density-of-states mass is therefore (1.00×10¹⁷/1.82×10¹⁵)^(2/3) = 14.5 mₑ.

With four different tenths of the k-points left out of the fit, though never the two at the edges, the conductivity mass is 27.02, 26.96, 27.15 and 27.31. Its largest change, 0.23 mₑ, is taken as the error from the sampling.

For electrons at 300 K, BoltzTraP2 returned these densities and conductivities, with σ/τ in 10¹⁶ S/(m s):

| Fermi level into the band (eV) | Electrons per cm³ | xx | xy | xz | yy | yz | zz |
| --- | --- | --- | --- | --- | --- | --- | --- |
| −0.250 | 1.15×10¹⁶ | 0.0129 | 0.0038 | 0.0000 | 0.0090 | 0.0000 | 0.0113 |
| −0.230 | 2.50×10¹⁶ | 0.0279 | 0.0083 | 0.0000 | 0.0196 | 0.0000 | 0.0246 |
| −0.210 | 5.41×10¹⁶ | 0.0605 | 0.0180 | 0.0000 | 0.0424 | 0.0000 | 0.0533 |
| −0.190 | 1.17×10¹⁷ | 0.1311 | 0.0390 | 0.0001 | 0.0920 | 0.0000 | 0.1156 |
| −0.170 | 2.54×10¹⁷ | 0.2841 | 0.0846 | 0.0002 | 0.1994 | 0.0000 | 0.2505 |
| −0.150 | 5.50×10¹⁷ | 0.6154 | 0.1833 | 0.0003 | 0.4321 | 0.0000 | 0.5428 |
| −0.130 | 1.19×10¹⁸ | 1.3321 | 0.3969 | 0.0007 | 0.9355 | −0.0001 | 1.1755 |
| −0.110 | 2.58×10¹⁸ | 2.8789 | 0.8581 | 0.0016 | 2.0230 | −0.0002 | 2.5426 |
| −0.090 | 5.56×10¹⁸ | 6.1998 | 1.8497 | 0.0035 | 4.3625 | −0.0004 | 5.4862 |
| −0.070 | 1.19×10¹⁹ | 13.2537 | 3.9622 | 0.0074 | 9.3525 | −0.0008 | 11.7763 |
| −0.050 | 2.52×10¹⁹ | 27.9109 | 8.3788 | 0.0154 | 19.8107 | −0.0017 | 25.0120 |
| −0.030 | 5.20×10¹⁹ | 57.1015 | 17.2863 | 0.0307 | 40.9923 | −0.0038 | 52.0544 |

Between those rows, the 1.0×10¹⁷ electrons per cm³ of a net doping of 10¹⁷ have this σ/τ, in the same unit:

```
    0.1118     0.0333     0.0001
    0.0333     0.0785     0.0000
    0.0001     0.0000     0.0986
```

Dividing by ne²/mₑ = 0.2818, also in that unit, gives 1/m in 1/mₑ:

```
    0.397     0.118     0.000
    0.118     0.278     0.000
    0.000     0.000     0.350
```

Its principal masses are 2.1 along [2 1 0], 2.9 along [0 0 1] and 4.9 along [−1 2 0]. The conductivity mass of grains side by side is their harmonic mean, 2.93 mₑ. The Fermi level lies 0.194 eV from the edge, inside the gap, where one parabolic band of free electrons would hold 1.38×10¹⁶ per cm³. The density-of-states mass is therefore (1.00×10¹⁷/1.38×10¹⁶)^(2/3) = 3.75 mₑ.

With four different tenths of the k-points left out of the fit, though never the two at the edges, the conductivity mass is 2.889, 2.860, 2.917 and 2.959. Its largest change, 0.067 mₑ, is taken as the error from the sampling. BoltzTraP2's four fits and sums, for both carriers, took 19 s on 4 CPUs (Intel Xeon @ 2.80GHz).

Hotter carriers reach further from the edge, where a band is no longer a parabola and other valleys begin:

| Carriers | T (K) | Lightest | Middle | Heaviest | Conductivity mass | Density-of-states mass |
| --- | --- | --- | --- | --- | --- | --- |
| holes | 300 | 17.8 | 20.1 | over 30 | 27.2 | 14.5 |
| holes | 600 | over 30 | over 30 | over 30 | over 30 | 12.9 |
| holes | 900 | over 30 | over 30 | over 30 | over 30 | 10.9 |
| electrons | 300 | 2.13 | 2.86 | 4.87 | 2.93 | 3.75 |
| electrons | 600 | 2.43 | 2.82 | 6.06 | 3.22 | 3.90 |
| electrons | 900 | 2.40 | 3.57 | 7.00 | 3.57 | 3.83 |

### The undoped crystal

A band holds carriers as N = 2(m kT/2πħ²)^(3/2) levels at its edge would, with m the density-of-states mass above. Heat then excites nᵢ = √(N_c N_v) exp(−E_g/2kT) of each kind. The gap is 4.738 + 4.643 = 9.381 eV, with the correction from the dielectric-dependent hybrid of r²SCAN, and is kept at its value for atoms at rest. Hybrids differ in how much exact exchange they mix in, and so in the gap. In the calculation of this polymorph's optics, HSE06 widens it by 6.291 − 4.682 = 1.609 eV. That would multiply nᵢ at 300 K by exp((4.643 − 1.609) eV/2kT), which is about 3.1×10²⁵, and shows how uncertain nᵢ is.

| T (K) | N_c (per cm³) | N_v (per cm³) | E_g/2kT | nᵢ (per cm³) | Fermi level above the valence top (eV) |
| --- | --- | --- | --- | --- | --- |
| 300 | 1.82×10²⁰ | 1.38×10²¹ | 181.44 | 7.99×10⁻⁵⁹ | 4.717 |
| 600 | 5.47×10²⁰ | 3.28×10²¹ | 90.72 | 5.34×10⁻¹⁹ | 4.737 |
| 900 | 9.76×10²⁰ | 4.67×10²¹ | 60.48 | 1.16×10⁻⁵ | 4.751 |

### The Hall effect

With one kind of carrier alone, a Hall measurement gives n/r in place of the carriers' density n. With one time between collisions, the factor r is 1 for a single parabolic band, and departs from it where bands are warped or where light and heavy carriers conduct together. The sums were taken on a mesh of 75×75×55. For each carrier, S is the sum of v²(−∂f/∂E) along an axis, in 1/mₑ, and A is that of the slopes times the band's curvature in the plane of two axes, in 1/mₑ². For a field along axis 3, r₃ = A₁₂/(S₁S₂), and likewise for the others. None is given where the carriers would have to move along an axis with a mass over 3, since they would hop. A time that changes with energy would raise r. The fit and these sums took 18 s on 16 CPUs (Intel Xeon @ 2.80GHz).

For electrons, axes 1, 2 and 3 lie along [−2 −1 0], [0 0 1] and [−1 2 0].

| T (K) | Per cm³ | S₁ | S₂ | S₃ | A₂₃ | A₁₃ | A₁₂ | r₃ |
| --- | --- | --- | --- | --- | --- | --- | --- | --- |
| 300 | 10¹⁷ | 0.4698 | 0.3500 | 0.2056 | 0.06449 | 0.08036 | 0.1544 | 0.94 |
| 300 | 10¹⁹ | 0.4688 | 0.3509 | 0.2054 | 0.06452 | 0.08000 | 0.1544 | 0.94 |
| 300 | 10²⁰ | 0.4595 | 0.3596 | 0.2033 | 0.06450 | 0.07647 | 0.1545 | 0.93 |
| 600 | 10¹⁷ | 0.3526 | 0.4117 | 0.1669 | 0.04536 | 0.04967 | 0.1197 | 0.82 |
| 600 | 10¹⁹ | 0.3519 | 0.4121 | 0.1667 | 0.04525 | 0.04948 | 0.1195 | 0.82 |
| 600 | 10²⁰ | 0.3455 | 0.4154 | 0.1646 | 0.04417 | 0.04784 | 0.1176 | 0.82 |
| 900 | 10¹⁷ | 0.2771 | 0.4166 | 0.1455 | 0.02426 | 0.03921 | 0.08250 | 0.71 |
| 900 | 10¹⁹ | 0.2766 | 0.4167 | 0.1454 | 0.02415 | 0.03913 | 0.08229 | 0.71 |
| 900 | 10²⁰ | 0.2724 | 0.4176 | 0.1441 | 0.02308 | 0.03843 | 0.08037 | 0.71 |

### Limits

A mass's error bar is its largest change when a tenth of the k-points is left out of the fit. That covers the sampling alone, and not the functional or the model. Along [−1 2 0] the electrons' mass is over 3, so their motion that way would be by hopping, and band transport's values along it aren't to be believed. Two of the holes' bands meet within 0.1 eV of the edge. The series rounds such a crossing, which can move the mass by more than its error bar. Spin–orbit coupling is left out of S14, though heavy elements make up much of a band edge in the run that relaxed the cell, so that side's mass is uncertain. No Boltzmann mobility is given for holes. The holes' conductivity mass is over 3 electron masses, so they would go only about an atomic spacing between collisions, and band transport doesn't describe them. No Boltzmann mobility is given for electrons. It would need the static permittivity and the elastic constants of this cell from DFT. Whether the crystal can be doped is a question for its defects.

## Thermoelectric transport in AgB3PbF12 (S14)

The bands are VASP's, in r²SCAN, with a Hubbard U where the polymorph has one.

The values are those of state S14, which stands for the polymorph. The bands, and any rates of scattering, are those of the calculation of the carriers.

### From the bands alone

The Seebeck coefficient S is the mean entropy that a carrier takes with it, over its charge. It depends on how the time between collisions changes with energy, and not on its size, so with few carriers, all of one kind, the bands nearly settle it. Rigid bands are filled to each doping. Two simple models show how much it hangs on the scattering: one time for all carriers, and a rate in proportion to the density of states, as sound waves give. σ/τ is the conductivity for each second of that one time. A mean S is tr(σS)/tr σ, in which each direction counts by its conductivity, so off-diagonal terms can put it outside the three entries shown. The second model's rate can turn the sign of S, which is that model's doing and no prediction. Where heat excites about as many carriers as the doping gives, electrons and holes cancel in S, which then hangs on the gap and on the ratio of their times.

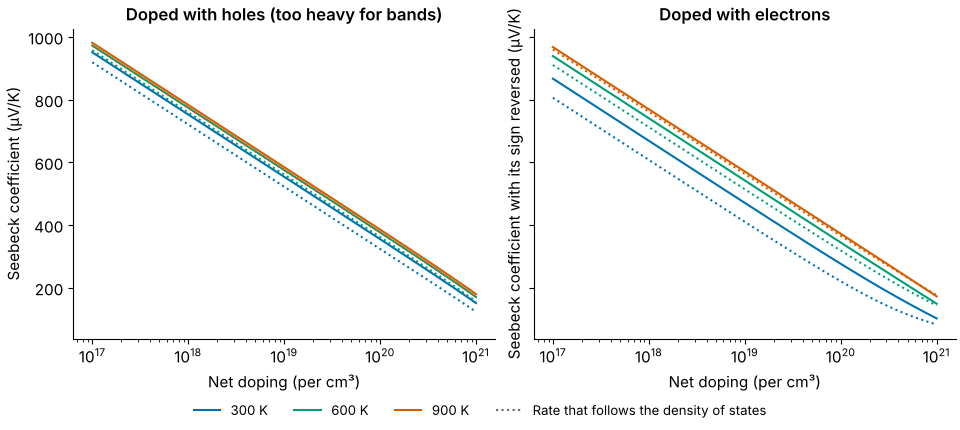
The Seebeck coefficient of AgB3PbF12 (S14) from its bands alone, for grains side by side. Solid lines give every carrier the same time between collisions, and dotted ones a rate of scattering in proportion to the density of states. Where the carriers are too heavy for bands, the values are only formal.

With holes, which are too heavy for band transport, so that these are formal values, BoltzTraP2's sums give the following, with S in μV/K:

| T (K) | Net doping per cm³ | Fermi level into the band (eV) | S xx | S yy | S zz | Mean S | Mean S in the second model | σ/τ (S/(m s)) |
| --- | --- | --- | --- | --- | --- | --- | --- | --- |
| 300 | 10¹⁷ | −0.246 | +917 | +948 | +959 | +951 | +919 | 1.04×10¹⁴ |
| 300 | 3×10¹⁷ | −0.218 | +822 | +854 | +864 | +856 | +825 | 3.11×10¹⁴ |
| 300 | 10¹⁸ | −0.187 | +719 | +750 | +760 | +753 | +721 | 1.04×10¹⁵ |
| 300 | 3×10¹⁸ | −0.158 | +624 | +655 | +666 | +658 | +626 | 3.11×10¹⁵ |
| 300 | 10¹⁹ | −0.127 | +520 | +551 | +562 | +554 | +522 | 1.03×10¹⁶ |
| 300 | 3×10¹⁹ | −0.099 | +425 | +457 | +467 | +459 | +428 | 3.09×10¹⁶ |
| 300 | 10²⁰ | −0.067 | +322 | +352 | +363 | +355 | +324 | 1.02×10¹⁷ |
| 300 | 3×10²⁰ | −0.038 | +227 | +256 | +267 | +259 | +229 | 2.95×10¹⁷ |
| 300 | 10²¹ | −0.002 | +123 | +147 | +159 | +151 | +124 | 8.66×10¹⁷ |
| 600 | 10¹⁷ | −0.538 | +960 | +969 | +977 | +973 | +958 | 4.95×10¹³ |
| 600 | 3×10¹⁷ | −0.481 | +866 | +875 | +883 | +878 | +863 | 1.49×10¹⁴ |
| 600 | 10¹⁸ | −0.419 | +763 | +771 | +779 | +774 | +760 | 4.95×10¹⁴ |
| 600 | 3×10¹⁸ | −0.362 | +668 | +676 | +684 | +680 | +665 | 1.48×10¹⁵ |
| 600 | 10¹⁹ | −0.299 | +564 | +572 | +581 | +576 | +561 | 4.94×10¹⁵ |
| 600 | 3×10¹⁹ | −0.242 | +470 | +477 | +486 | +481 | +466 | 1.48×10¹⁶ |
| 600 | 10²⁰ | −0.180 | +366 | +373 | +382 | +377 | +362 | 4.88×10¹⁶ |
| 600 | 3×10²⁰ | −0.122 | +270 | +277 | +285 | +280 | +266 | 1.42×10¹⁷ |
| 600 | 10²¹ | −0.054 | +162 | +167 | +176 | +171 | +157 | 4.28×10¹⁷ |
| 900 | 10¹⁷ | −0.834 | +989 | +978 | +985 | +982 | +972 | 3.15×10¹³ |
| 900 | 3×10¹⁷ | −0.749 | +894 | +883 | +890 | +887 | +878 | 9.43×10¹³ |
| 900 | 10¹⁸ | −0.655 | +790 | +779 | +787 | +783 | +774 | 3.14×10¹⁴ |
| 900 | 3×10¹⁸ | −0.570 | +696 | +685 | +692 | +689 | +679 | 9.43×10¹⁴ |
| 900 | 10¹⁹ | −0.477 | +592 | +581 | +588 | +585 | +575 | 3.14×10¹⁵ |
| 900 | 3×10¹⁹ | −0.391 | +497 | +486 | +493 | +490 | +481 | 9.40×10¹⁵ |
| 900 | 10²⁰ | −0.297 | +393 | +382 | +389 | +386 | +376 | 3.10×10¹⁶ |
| 900 | 3×10²⁰ | −0.210 | +298 | +285 | +293 | +289 | +280 | 9.08×10¹⁶ |
| 900 | 10²¹ | −0.111 | +192 | +176 | +183 | +180 | +171 | 2.76×10¹⁷ |

With four different tenths of the k-points left out of the fit, the mean S at 300 K and 10¹⁹ holes per cm³ is +554.0, +553.9, +553.9 and +553.7.

With electrons, BoltzTraP2's sums give the following, with S in μV/K:

| T (K) | Net doping per cm³ | Fermi level into the band (eV) | S xx | S yy | S zz | Mean S | Mean S in the second model | σ/τ (S/(m s)) |
| --- | --- | --- | --- | --- | --- | --- | --- | --- |
| 300 | 10¹⁷ | −0.194 | −838 | −867 | −898 | −867 | −806 | 9.63×10¹⁴ |
| 300 | 3×10¹⁷ | −0.166 | −744 | −772 | −803 | −773 | −712 | 2.89×10¹⁵ |
| 300 | 10¹⁸ | −0.135 | −640 | −668 | −700 | −669 | −608 | 9.63×10¹⁵ |
| 300 | 3×10¹⁸ | −0.106 | −545 | −574 | −605 | −574 | −514 | 2.89×10¹⁶ |
| 300 | 10¹⁹ | −0.075 | −442 | −470 | −502 | −471 | −410 | 9.63×10¹⁶ |
| 300 | 3×10¹⁹ | −0.045 | −348 | −376 | −408 | −377 | −318 | 2.89×10¹⁷ |
| 300 | 10²⁰ | −0.011 | −248 | −273 | −307 | −277 | −221 | 9.60×10¹⁷ |
| 300 | 3×10²⁰ | +0.026 | −161 | −182 | −220 | −189 | −144 | 2.85×10¹⁸ |
| 300 | 10²¹ | +0.084 | −77 | −88 | −130 | −102 | −83 | 9.03×10¹⁸ |
| 600 | 10¹⁷ | −0.445 | −909 | −927 | −968 | −939 | −911 | 8.75×10¹⁴ |
| 600 | 3×10¹⁷ | −0.388 | −815 | −833 | −874 | −844 | −816 | 2.62×10¹⁵ |
| 600 | 10¹⁸ | −0.326 | −711 | −729 | −770 | −741 | −713 | 8.75×10¹⁵ |
| 600 | 3×10¹⁸ | −0.269 | −616 | −634 | −675 | −646 | −618 | 2.62×10¹⁶ |
| 600 | 10¹⁹ | −0.207 | −513 | −531 | −572 | −542 | −514 | 8.74×10¹⁶ |
| 600 | 3×10¹⁹ | −0.149 | −418 | −436 | −477 | −448 | −420 | 2.62×10¹⁷ |
| 600 | 10²⁰ | −0.085 | −315 | −332 | −373 | −344 | −319 | 8.69×10¹⁷ |
| 600 | 3×10²⁰ | −0.022 | −222 | −238 | −278 | −251 | −231 | 2.57×10¹⁸ |
| 600 | 10²¹ | +0.062 | −123 | −137 | −172 | −149 | −143 | 8.17×10¹⁸ |
| 900 | 10¹⁷ | −0.712 | −941 | −964 | −987 | −968 | −960 | 7.88×10¹⁴ |
| 900 | 3×10¹⁷ | −0.627 | −847 | −869 | −893 | −873 | −865 | 2.36×10¹⁵ |
| 900 | 10¹⁸ | −0.534 | −743 | −765 | −789 | −769 | −762 | 7.88×10¹⁵ |
| 900 | 3×10¹⁸ | −0.449 | −648 | −671 | −694 | −675 | −667 | 2.36×10¹⁶ |
| 900 | 10¹⁹ | −0.355 | −545 | −567 | −590 | −571 | −563 | 7.88×10¹⁶ |
| 900 | 3×10¹⁹ | −0.269 | −450 | −472 | −496 | −476 | −469 | 2.36×10¹⁷ |
| 900 | 10²⁰ | −0.174 | −346 | −369 | −391 | −373 | −366 | 7.83×10¹⁷ |
| 900 | 3×10²⁰ | −0.083 | −252 | −275 | −296 | −278 | −274 | 2.32×10¹⁸ |
| 900 | 10²¹ | +0.031 | −148 | −173 | −187 | −173 | −176 | 7.38×10¹⁸ |

With four different tenths of the k-points left out of the fit, the mean S at 300 K and 10¹⁹ electrons per cm³ is −475.3, −472.3, −470.6 and −472.3.

### Limits

The error bar on a Seebeck coefficient from the bands alone is its largest change when a tenth of the k-points is left out of the fit. That covers the sampling alone, and not the functional or the model. Along [−1 2 0] the electrons' mass is over 3, so their motion that way would be by hopping, and band transport's values along it aren't to be believed. Two of the holes' bands meet within 0.1 eV of the edge. The series rounds such a crossing, which can move the mass by more than its error bar. Spin–orbit coupling is left out of S14, though heavy elements make up much of a band edge in the run that relaxed the cell, so that side's mass is uncertain. No power factor is given for holes. The holes' conductivity mass is over 3 electron masses, so they would go only about an atomic spacing between collisions, and band transport doesn't describe them. No power factor is given for electrons. It would need the static permittivity and the elastic constants of this cell from DFT. The holes are so heavy that they may hop, and the Seebeck coefficient of a band then doesn't apply. The bands are taken as rigid, and as they are at 0 K. Whether the crystal can be doped so far, or survives these temperatures, isn't decided here.
